# Simulated properties of Zn4HI7, polymorph S7

The nominal charges in Zn4HI7 are Zn +2, H -1 and I -1. A structure search gave the polymorphs and their orderings their names. “The learned potential” is the interatomic potential of that search. Our DFT code, like VASP, is a plane-wave DFT code. These logs supplement a report on the compound, whose other calculations supply the inputs that aren't derived here.

S7, an ordered state, as relaxed in r²SCAN+rVV10 with no U, in fractional coordinates:
C2; a 14.021, b 5.192, c 22.878, α 90.0, β 103.1, γ 90.0
Zn 4c 0.843 0.559 0.165
Zn 4c 0.771 0.093 0.436
Zn 4c 0.192 0.147 0.933
Zn 4c 0.188 0.082 0.705
H 4c 0.780 0.352 0.116
I 4c 0.869 0.343 0.530
I 4c 0.043 0.854 0.883
I 4c 0.949 0.344 0.262
I 4c 0.680 0.337 0.338
I 4c 0.351 0.866 0.973
I 4c 0.709 0.829 0.203
I 4c 0.903 0.840 0.393
Zn has 4 H/I at 1.65–2.64 Å.
By those neighbours, the Zn polyhedra share corners and edges with one another and form sheets. All the bonds between cations and anions together form sheets.

A calculation below may use another cell or other axes, or relax the structure again.

## Charges and bonding of Zn4HI7 in polymorph S7

It is one ordered structure, in space group C2.

Bader's analysis divides space at the surfaces across which the electron density has no gradient, so that each nucleus has a basin. The basins were found in the density of all electrons, rebuilt from the projector-augmented waves, with the weights of Yu and Trinkle in critic2. The smooth valence density was then added up in them, since a grid can't resolve the cusps at the nuclei.

The cell has 24 atoms, and these vectors in Å, which fix the axes x, y and z and all fractional coordinates: a₁ = (0.0000, -5.1917, 0.0000); a₂ = (-7.0103, 2.5959, -0.0123); a₃ = (-1.7987, 2.5959, -22.2890). The density is that of r²SCAN+rVV10 in VASP at 600 eV, on a 5×4×1 mesh of k-points, and is tabulated on a grid of 90×128×384 points.

```
       N       E                     dE             d eps       ncg     rms          rms(c)
DAV:   1    -0.429250047122E+03   -0.42925E+03   -0.49955E+00  3860   0.160E+01    0.448E+00
DAV:   2    -0.429181115224E+03    0.68932E-01   -0.64601E-01  4370   0.157E+01    0.276E+00
DAV:   3    -0.429184434907E+03   -0.33197E-02   -0.16389E-01  4130   0.111E+01    0.967E-01
DAV:   4    -0.429183276681E+03    0.11582E-02   -0.42965E-02  3930   0.822E+00    0.206E-01
DAV:   5    -0.429184067711E+03   -0.79103E-03   -0.12282E-02  4150   0.206E+00    0.251E-01
DAV:   6    -0.429184320897E+03   -0.25319E-03   -0.29075E-03  3760   0.675E-01    0.235E-01
DAV:   7    -0.429184272551E+03    0.48346E-04   -0.44032E-04  3540   0.929E-01    0.142E-01
DAV:   8    -0.429184298676E+03   -0.26125E-04   -0.57962E-04  4190   0.302E-01    0.522E-02
DAV:   9    -0.429184261090E+03    0.37586E-04   -0.25570E-04  3620   0.670E-01    0.414E-02
DAV:  10    -0.429184271792E+03   -0.10702E-04   -0.48080E-05  2720   0.158E-01    0.226E-02
DAV:  11    -0.429184292198E+03   -0.20407E-04   -0.22231E-05  2280   0.888E-02    0.774E-03
DAV:  12    -0.429184302144E+03   -0.99463E-05   -0.30093E-05  2260   0.115E-01    0.434E-03
DAV:  13    -0.429184299284E+03    0.28608E-05   -0.45036E-06  1650   0.554E-02
   1 F= -.42918430E+03 E0= -.42918430E+03  d E =-.286678E-20
```

This is critic2's table, with the atoms in order of atomic number. Volumes are in bohr³, each of 0.14818 Å³. The last column has the valence electrons in each basin, and the columns cp, ncp and mult, which label the sites, aren't used. Nor are Pop and Lap, the sums of the whole density and its Laplacian, which the cusps spoil.

```
* Integrated atomic properties
# Integrable properties 1 to 4
# Id   cp   ncp   Name  Z   mult     Volume            Pop             Lap          electrons
  1    1    1      H    1   --   6.52643859E+01  1.38884846E+00  2.97173437E-01  1.38744955E+00
  2    2    1      H    1   --   6.58006872E+01  1.39341350E+00  2.92141888E-02  1.39201140E+00
  3    3    2      Zn   30  --   1.04108505E+02  2.81072471E+01  4.46035249E-01  1.11897764E+01
  4    4    3      Zn   30  --   1.03303066E+02  2.79540465E+01 -9.96873390E-02  1.11954810E+01
  5    5    4      Zn   30  --   1.04485004E+02  2.80710969E+01  2.51110671E-02  1.11870165E+01
  6    6    5      Zn   30  --   1.03839704E+02  2.82349010E+01 -1.71357488E-02  1.11953077E+01
  7    7    5      Zn   30  --   1.03524598E+02  2.80978648E+01  2.63783303E-02  1.11937142E+01
  8    8    4      Zn   30  --   1.04613364E+02  2.87054452E+01  3.99932654E-01  1.11893274E+01
  9    9    3      Zn   30  --   1.03587761E+02  2.80720373E+01 -3.50892408E-02  1.11968735E+01
  10   10   2      Zn   30  --   1.03462167E+02  2.79775979E+01  1.25457586E-01  1.11856995E+01
  11   11   6      I    53  --   3.15217351E+02  5.18517272E+01  5.09422614E-01  7.39720898E+00
  12   12   7      I    53  --   3.46419703E+02  5.38612128E+01 -2.72521934E-01  7.41299408E+00
  13   13   8      I    53  --   3.17414759E+02  5.15910132E+01 -2.71078400E-01  7.39790924E+00
  14   14   9      I    53  --   3.16992863E+02  5.18602006E+01  2.57516310E-02  7.40853614E+00
  15   15   10     I    53  --   3.25002892E+02  5.16257917E+01 -5.16312169E-01  7.41174039E+00
  16   16   11     I    53  --   3.19977051E+02  5.18348550E+01 -1.21145836E+00  7.40979621E+00
  17   17   7      I    53  --   3.46119072E+02  1.00849381E+02  9.46314071E-01  7.41170052E+00
  18   18   12     I    53  --   3.15162897E+02  5.43740195E+01 -3.42412630E-01  7.40604178E+00
  19   19   10     I    53  --   3.25198347E+02  5.16398818E+01 -4.84548825E-01  7.41301620E+00
  20   20   9      I    53  --   3.16664626E+02  5.30645710E+01 -4.57981939E-01  7.40818315E+00
  21   21   8      I    53  --   3.17392838E+02  5.15840393E+01  6.01031226E-01  7.39800528E+00
  22   22   12     I    53  --   3.14842245E+02  5.27768229E+01  1.64769220E-01  7.40575159E+00
  23   23   11     I    53  --   3.20029215E+02  5.19044258E+01 -2.34263055E-01  7.40955053E+00
  24   24   6      I    53  --   3.15229497E+02  5.16569314E+01  3.45898368E-01  7.39690640E+00
------------------------------------------------------------------------------------------------
  Sum                            5.47365260E+03  1.00847737E+03  9.52959933E-12  1.95999998E+02
```

critic2 took 12.2 s, reading the grids included, with 16 threads (Intel(R) Xeon(R) Processor).

The basins hold 196.000 of the cell's 196 valence electrons, and fill 811.11 of its 811.11 Å³. An atom's charge is the valence count that the calculation gives it, less the electrons N in its basin. Its radius is that of a sphere of the basin's volume.

| Site | Atoms | Fractional position | Valence | N | Charge (e) | Volume (Å³) | Radius (Å) |
| --- | --- | --- | --- | --- | --- | --- | --- |
| Zn1 | 2 | 0.598 0.479 0.835 | 12 | 11.188 | +0.812 | 15.38 | 1.54 |
| Zn2 | 2 | 0.136 0.895 0.564 | 12 | 11.196 | +0.804 | 15.33 | 1.54 |
| Zn3 | 2 | 0.661 0.549 0.067 | 12 | 11.188 | +0.812 | 15.49 | 1.55 |
| Zn4 | 2 | 0.730 0.328 0.295 | 12 | 11.194 | +0.806 | 15.36 | 1.54 |
| H | 2 | 0.868 0.555 0.884 | 1 | 1.390 | -0.390 | 9.71 | 1.32 |
| I1 | 2 | 0.788 0.792 0.470 | 7 | 7.397 | -0.397 | 46.71 | 2.23 |
| I2 | 2 | 0.104 0.797 0.117 | 7 | 7.412 | -0.412 | 51.31 | 2.31 |
| I3 | 2 | 0.707 0.364 0.738 | 7 | 7.398 | -0.398 | 47.03 | 2.24 |
| I4 | 2 | 0.984 0.979 0.662 | 7 | 7.408 | -0.408 | 46.95 | 2.24 |
| I5 | 2 | 0.783 0.271 0.027 | 7 | 7.412 | -0.412 | 48.17 | 2.26 |
| I6 | 2 | 0.462 0.785 0.797 | 7 | 7.410 | -0.410 | 47.42 | 2.25 |
| I7 | 2 | 0.258 0.588 0.607 | 7 | 7.406 | -0.406 | 46.68 | 2.23 |

For an error bar the charges were found again in r²SCAN with lighter settings: 500 eV, a 2×2×1 mesh, a grid of 72×108×320 points and no rVV10.

```
* Integrated atomic properties
# Integrable properties 1 to 4
# Id   cp   ncp   Name  Z   mult     Volume            Pop             Lap          electrons
  1    1    1      H    1   --   6.49121664E+01  1.38254545E+00  6.01589324E-02  1.38115208E+00
  2    2    1      H    1   --   6.54823500E+01  1.38757884E+00  3.10079264E-04  1.38615199E+00
  3    3    2      Zn   30  --   1.04074588E+02  3.13608499E+01  1.00951841E+00  1.11896165E+01
  4    4    3      Zn   30  --   1.03284100E+02  2.79574862E+01 -1.14063897E-01  1.11927384E+01
  5    5    4      Zn   30  --   1.04400522E+02  2.77213406E+01  1.66648820E-01  1.11867984E+01
  6    6    5      Zn   30  --   1.03835825E+02  2.76667587E+01 -3.95440717E-01  1.11924287E+01
  7    7    5      Zn   30  --   1.03459304E+02  2.77560284E+01 -1.57816861E-01  1.11905481E+01
  8    8    4      Zn   30  --   1.04477563E+02  2.78073426E+01 -1.37786941E-01  1.11890798E+01
  9    9    3      Zn   30  --   1.03616195E+02  2.77718377E+01  3.44459436E-02  1.11943370E+01
  10   10   2      Zn   30  --   1.03344869E+02  2.82747403E+01 -1.11436607E-01  1.11851851E+01
  11   11   6      I    53  --   3.15240076E+02  5.10618675E+01  3.86187628E-01  7.39857708E+00
  12   12   7      I    53  --   3.46579158E+02  5.10928251E+01  2.68407217E-01  7.41490298E+00
  13   13   8      I    53  --   3.17503421E+02  5.18171852E+01  4.87669600E-01  7.39972424E+00
  14   14   9      I    53  --   3.16992308E+02  5.23673415E+01 -9.43669749E-02  7.41029108E+00
  15   15   10     I    53  --   3.25202834E+02  5.14749713E+01  2.11186409E-01  7.41382108E+00
  16   16   11     I    53  --   3.20105291E+02  5.22110013E+01 -1.27059562E+00  7.41174858E+00
  17   17   7      I    53  --   3.46261394E+02  5.12138160E+01  1.94490548E-01  7.41361973E+00
  18   18   12     I    53  --   3.15171337E+02  5.15607641E+01 -7.94721560E-02  7.40753026E+00
  19   19   10     I    53  --   3.25425732E+02  5.26331475E+01 -9.73587563E-02  7.41514986E+00
  20   20   9      I    53  --   3.16599666E+02  5.14422131E+01  3.38588865E-01  7.40981729E+00
  21   21   8      I    53  --   3.17468809E+02  5.12638511E+01 -5.79987023E-01  7.39964398E+00
  22   22   12     I    53  --   3.14786394E+02  5.15280630E+01 -1.85588621E-01  7.40711816E+00
  23   23   11     I    53  --   3.20173335E+02  5.22283863E+01  2.32411343E-01  7.41163312E+00
  24   24   6      I    53  --   3.15255362E+02  5.12349988E+01 -1.66109626E-01  7.39839295E+00
------------------------------------------------------------------------------------------------
  Sum                            5.47365260E+03  9.52216941E+02  2.90725777E-12  1.96000007E+02
```

critic2 took 5.6 s, reading the grids included, with 16 threads (Intel(R) Xeon(R) Processor).

Then they were found with those settings in the hybrid HSE06.

```
       N       E                     dE             d eps       ncg     rms          rms(c)
DAV:   1    -0.609097912476E+02   -0.60910E+02   -0.29385E+00  1635   0.338E+01    0.111E+00
DAV:   2    -0.609833119778E+02   -0.73521E-01   -0.77767E-01  1560   0.455E+00    0.937E-01
DAV:   3    -0.609774957655E+02    0.58162E-02   -0.60732E-02  1695   0.243E+00    0.647E-01
DAV:   4    -0.609753576110E+02    0.21382E-02   -0.99240E-03  1410   0.118E+00    0.445E-01
DAV:   5    -0.609747310168E+02    0.62659E-03   -0.36241E-03   975   0.366E-01    0.311E-01
DAV:   6    -0.609744966042E+02    0.23441E-03   -0.69382E-04   810   0.132E-01    0.229E-01
DAV:   7    -0.609743730247E+02    0.12358E-03   -0.35849E-04   660   0.133E-01    0.172E-01
DAV:   8    -0.609743215567E+02    0.51468E-04   -0.30015E-04   660   0.125E-01    0.127E-01
DAV:   9    -0.609743063535E+02    0.15203E-04   -0.23271E-04   660   0.128E-01    0.951E-02
DAV:  10    -0.609743060701E+02    0.28337E-06   -0.17785E-04   660   0.118E-01    0.708E-02
DAV:  11    -0.609743105054E+02   -0.44352E-05   -0.12381E-04   660   0.103E-01    0.528E-02
DAV:  12    -0.609743161244E+02   -0.56190E-05   -0.90353E-05   660   0.950E-02    0.393E-02
DAV:  13    -0.609743206586E+02   -0.45342E-05   -0.58980E-05   660   0.805E-02    0.295E-02
DAV:  14    -0.609743243168E+02   -0.36581E-05   -0.41913E-05   660   0.708E-02
   1 F= -.60974324E+02 E0= -.60974324E+02  d E =-.510056E-11
```

```
* Integrated atomic properties
# Integrable properties 1 to 4
# Id   cp   ncp   Name  Z   mult     Volume            Pop             Lap          electrons
  1    1    1      H    1   --   6.56312152E+01  1.38765693E+00  6.34220096E-02  1.38614866E+00
  2    2    1      H    1   --   6.61795803E+01  1.39243283E+00  1.02566516E-02  1.39089076E+00
  3    3    2      Zn   30  --   1.02869445E+02  3.13399382E+01  1.16684294E+00  1.11689201E+01
  4    4    3      Zn   30  --   1.02064421E+02  2.79338157E+01 -6.13329961E-02  1.11691643E+01
  5    5    4      Zn   30  --   1.03167439E+02  2.77001050E+01  1.13359252E-01  1.11657505E+01
  6    6    5      Zn   30  --   1.02615845E+02  2.76429578E+01 -3.74751249E-01  1.11687377E+01
  7    7    5      Zn   30  --   1.02231812E+02  2.77322391E+01 -1.55706741E-01  1.11668672E+01
  8    8    4      Zn   30  --   1.03247580E+02  2.77860688E+01 -1.20487576E-01  1.11679888E+01
  9    9    3      Zn   30  --   1.02403952E+02  2.77481630E+01  9.94035811E-03  1.11707616E+01
  10   10   2      Zn   30  --   1.02154056E+02  2.82540710E+01 -1.23185919E-01  1.11646539E+01
  11   11   6      I    53  --   3.15852139E+02  5.10739821E+01  3.67474846E-01  7.41053564E+00
  12   12   7      I    53  --   3.47299128E+02  5.11046958E+01  2.82170635E-01  7.42705606E+00
  13   13   8      I    53  --   3.18071365E+02  5.18291337E+01  4.91313046E-01  7.41153096E+00
  14   14   9      I    53  --   3.17583018E+02  5.23789213E+01 -1.38730929E-01  7.42165045E+00
  15   15   10     I    53  --   3.25733613E+02  5.14875705E+01  2.29948547E-01  7.42652685E+00
  16   16   11     I    53  --   3.20651772E+02  5.22237274E+01 -1.39062713E+00  7.42441294E+00
  17   17   7      I    53  --   3.46983248E+02  5.12257306E+01  1.51391637E-01  7.42581260E+00
  18   18   12     I    53  --   3.15767908E+02  5.15722922E+01 -7.93490508E-02  7.41886707E+00
  19   19   10     I    53  --   3.25946672E+02  5.26457176E+01 -7.82718110E-02  7.42782048E+00
  20   20   9      I    53  --   3.17189405E+02  5.14538541E+01  3.94728932E-01  7.42126078E+00
  21   21   8      I    53  --   3.18049747E+02  5.12758446E+01 -5.94332525E-01  7.41149487E+00
  22   22   12     I    53  --   3.15384657E+02  5.15396810E+01 -1.75375398E-01  7.41855545E+00
  23   23   11     I    53  --   3.20712964E+02  5.22410937E+01  1.91470506E-01  7.42426966E+00
  24   24   6      I    53  --   3.15861618E+02  5.12471020E+01 -1.80168035E-01  7.41032922E+00
------------------------------------------------------------------------------------------------
  Sum                            5.47365260E+03  9.52216795E+02 -1.47946100E-11  1.96000007E+02
```

The error bar is the root of the sum of the squares of the two changes in each element's mean. It covers the settings and the choice between these two functionals, and not the choice of how to divide space.

| Element | First run (e) | Lighter settings (e) | HSE06 (e) | ± |
| --- | --- | --- | --- | --- |
| Zn | +0.808 | +0.810 | +0.832 | 0.022 |
| H | -0.390 | -0.384 | -0.389 | 0.008 |
| I | -0.406 | -0.408 | -0.420 | 0.012 |

Hirshfeld's rule divides space otherwise. It shares the density at each point among the atoms in proportion to their free, neutral densities, and usually gives smaller charges. Here it was applied to the smooth valence density of the first run.

```
* Integrated atomic properties
# Integrable properties 1 to 4
# Id   cp   ncp   Name  Z   mult     Volume            Pop             Lap          electrons
  1    1    1      H    1   --   4.93184946E+01  1.14531531E+00  5.15466094E-01  1.13696333E+00
  2    2    1      H    1   --   4.93184832E+01  1.14531140E+00  5.16627186E-01  1.13696327E+00
  3    3    2      Zn   30  --   1.51186177E+02  2.86933057E+01 -8.23728147E-02  1.17557514E+01
  4    4    3      Zn   30  --   1.49496673E+02  2.85425731E+01  1.35823371E-01  1.17530035E+01
  5    5    4      Zn   30  --   1.52242118E+02  2.86579579E+01 -9.58303001E-02  1.17541672E+01
  6    6    5      Zn   30  --   1.49754551E+02  2.88207598E+01  1.41468455E-01  1.17505535E+01
  7    7    5      Zn   30  --   1.49754684E+02  2.86853221E+01  1.42721463E-01  1.17505568E+01
  8    8    4      Zn   30  --   1.52242140E+02  2.92899870E+01 -8.17639900E-02  1.17541666E+01
  9    9    3      Zn   30  --   1.49496674E+02  2.86591700E+01  1.35073078E-01  1.17530031E+01
  10   10   2      Zn   30  --   1.51186310E+02  2.85677445E+01 -9.88585925E-02  1.17557552E+01
  11   11   6      I    53  --   2.91623162E+02  5.15571268E+01 -6.35035873E-02  7.11854351E+00
  12   12   7      I    53  --   3.19010536E+02  5.35535686E+01 -1.01555016E-01  7.12066259E+00
  13   13   8      I    53  --   2.94421018E+02  5.12952668E+01 -6.44057922E-02  7.11814052E+00
  14   14   9      I    53  --   2.94452102E+02  5.15668609E+01 -7.42900396E-02  7.13011502E+00
  15   15   10     I    53  --   2.99041373E+02  5.13157445E+01 -1.11955370E-01  7.11731472E+00
  16   16   11     I    53  --   2.93655911E+02  5.15262896E+01 -1.11511739E-01  7.11675442E+00
  17   17   7      I    53  --   3.19010559E+02  1.00543035E+02 -1.32301455E-01  7.12066264E+00
  18   18   12     I    53  --   2.92624000E+02  5.40809357E+01 -7.20857188E-02  7.12802572E+00
  19   19   10     I    53  --   2.99041379E+02  5.13285541E+01 -1.12590669E-01  7.11731475E+00
  20   20   9      I    53  --   2.94452135E+02  5.27715793E+01 -7.45098313E-02  7.13011520E+00
  21   21   8      I    53  --   2.94421019E+02  5.12881945E+01 -6.44406433E-02  7.11814075E+00
  22   22   12     I    53  --   2.92624030E+02  5.24840248E+01 -7.03994975E-02  7.12802586E+00
  23   23   11     I    53  --   2.93655909E+02  5.15961089E+01 -1.10997846E-01  7.11675442E+00
  24   24   6      I    53  --   2.91623162E+02  5.13626364E+01 -6.38067469E-02  7.11854352E+00
------------------------------------------------------------------------------------------------
  Sum                            5.47365260E+03  1.00847737E+03 -1.45283723E-09  1.95999998E+02
```

critic2 took 13.6 s, reading the grids included, with 16 threads (Intel(R) Xeon(R) Processor).

| Element | Valence | Mean N | Hirshfeld charge (e) | Bader charge (e) |
| --- | --- | --- | --- | --- |
| Zn | 12 | 11.753 | +0.247 | +0.808 |
| H | 1 | 1.137 | -0.137 | -0.390 |
| I | 7 | 7.121 | -0.121 | -0.406 |

The nominal charges are oxidation states that were assumed with the composition, and not calculated, so they need not be this structure's. Against them the mean Bader charges are Zn +0.81 for +2 (40%), H -0.39 for -1 (39%) and I -0.41 for -1 (41%).

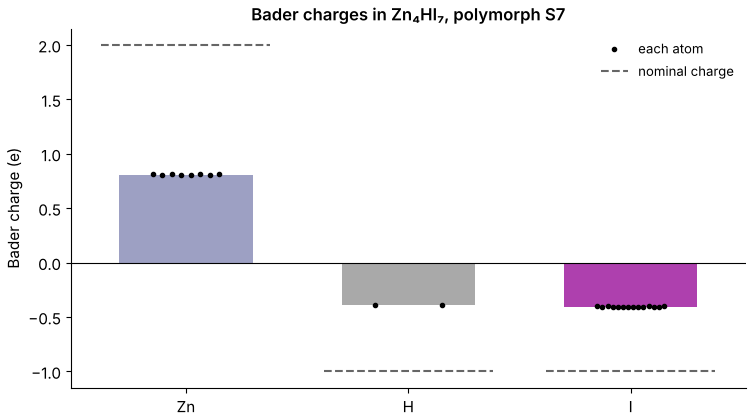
The Bader charge of each atom (dots) and each element's mean (bars), with the assumed nominal charges (dashed).

Neighbours are pairs with no third atom in the sphere that they span, and within 1.2 times either atom's nearest distance, with each distance scaled by the two covalent radii. A contact with under a fifth of the density of the densest one between the same elements is left out, as is one whose line dips twice. Along each pair's straight line the density of all electrons was interpolated, and its least value found. That lies close to the bond critical point of an unbent bond. It is low where closed shells touch, and higher where electrons are shared. Its place divides the distance into two radii.

| Pair | Distance (Å) | In the cell | Least density (e/Å³) | First radius (Å) | Second radius (Å) |
| --- | --- | --- | --- | --- | --- |
| Zn3–H | 1.655 | 2 | 0.582 | 1.01 | 0.65 |
| Zn1–H | 1.658 | 2 | 0.578 | 1.01 | 0.65 |
| Zn1–I3 | 2.613 | 2 | 0.385 | 1.12 | 1.49 |
| Zn2–I1 | 2.613 | 4 | 0.385 | 1.12 | 1.49 |
| Zn4–I3 | 2.615 | 2 | 0.383 | 1.12 | 1.49 |
| Zn3–I5 | 2.621 | 2 | 0.379 | 1.13 | 1.49 |
| Zn4–I6 | 2.622 | 2 | 0.378 | 1.13 | 1.49 |
| Zn1–I2 | 2.630 | 2 | 0.372 | 1.13 | 1.50 |
| Zn2–I7 | 2.632 | 2 | 0.372 | 1.13 | 1.50 |
| Zn2–I4 | 2.633 | 2 | 0.371 | 1.13 | 1.50 |
| Zn4–I7 | 2.633 | 2 | 0.372 | 1.13 | 1.50 |
| Zn3–I2 | 2.637 | 2 | 0.368 | 1.13 | 1.50 |
| Zn1–I6 | 2.640 | 2 | 0.365 | 1.14 | 1.50 |
| Zn4–I4 | 2.640 | 2 | 0.367 | 1.14 | 1.50 |
| Zn3–I5 | 2.643 | 2 | 0.363 | 1.14 | 1.51 |

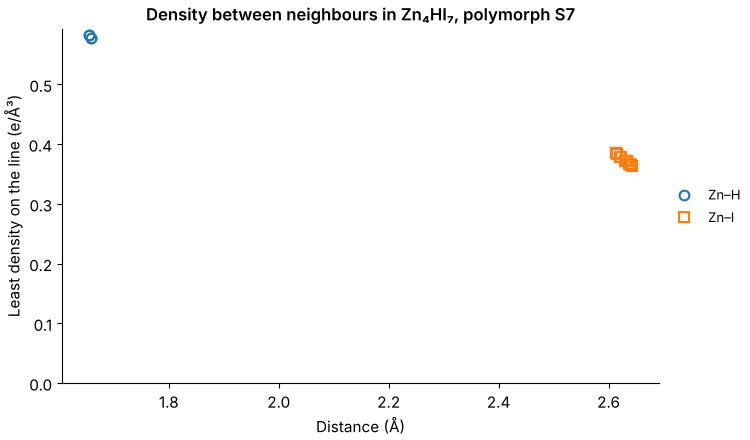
The least electron density on the straight line between each pair of neighbours, against their distance.

This is the density in e/Å³ along the densest contact of each pair of elements, against the share of the way from the first atom to the second.

| Share | Zn–H, 1.65 Å | Zn–I, 2.61 Å |
| --- | --- | --- |
| 0.15 | 56 | 20.4 |
| 0.20 | 33.4 | 6.39 |
| 0.25 | 16.9 | 2.15 |
| 0.30 | 8.04 | 0.898 |
| 0.35 | 3.91 | 0.51 |
| 0.40 | 2.03 | 0.397 |
| 0.45 | 1.18 | 0.391 |
| 0.50 | 0.799 | 0.444 |
| 0.55 | 0.635 | 0.546 |
| 0.60 | 0.584 | 0.706 |
| 0.65 | 0.598 | 0.967 |
| 0.70 | 0.668 | 1.54 |
| 0.75 | 0.794 | 3.36 |
| 0.80 | 0.977 | 9.89 |
| 0.85 | 1.23 | 27.4 |

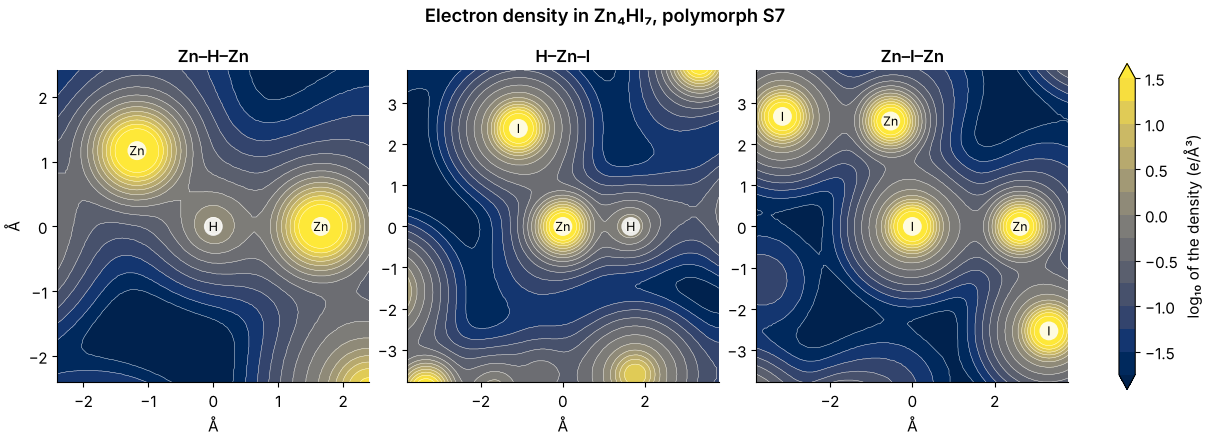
The density of all electrons in planes through Zn–H–Zn, H–Zn–I and Zn–I–Zn, with contours a quarter of a decade apart. Atoms within 0.35 Å of a plane are labelled.

The electron localisation function, ELF, is near 1 where electrons pair, 0.5 in a uniform gas, and near 0 between closed shells. It was found from the smooth valence orbitals on a grid of 32×48×140 points, so it is only qualitative near a nucleus, and means nothing inside the cores. These are its values along the same lines.

| Share | Zn–H | Zn–I |
| --- | --- | --- |
| 0.25 | 0.01 | 0.13 |
| 0.30 | 0.04 | 0.18 |
| 0.35 | 0.10 | 0.19 |
| 0.40 | 0.16 | 0.24 |
| 0.45 | 0.21 | 0.46 |
| 0.50 | 0.24 | 0.71 |
| 0.55 | 0.28 | 0.82 |
| 0.60 | 0.39 | 0.86 |
| 0.65 | 0.59 | 0.86 |
| 0.70 | 0.81 | 0.84 |
| 0.75 | 0.94 | 0.79 |

| Pair | Mean ELF where the density is least |
| --- | --- |
| Zn–H | 0.42 |
| Zn–I | 0.35 |

Its maxima above 0.6 that lie over 0.45 Å from every nucleus mark bonding pairs, lone pairs, or the closed outer shell of an anion or a cation. One this close to a heavy atom can lie inside its core. In a void with almost no density the function is unreliable. Those over 0.5 Å beyond the nearest atom's covalent radius aren't listed. This is the highest beside each site.

| Nearest site | ELF | Fractional position | Distance (Å) | Next nearest | Its distance (Å) |
| --- | --- | --- | --- | --- | --- |
| I2 | 0.92 | 0.031 0.833 0.150 | 0.97 | Zn3 | 3.00 |
| I4 | 0.92 | 0.781 0.938 0.657 | 0.98 | Zn4 | 3.06 |
| I7 | 0.92 | 0.219 0.375 0.386 | 0.98 | Zn4 | 3.01 |
| I3 | 0.92 | 0.781 0.729 0.250 | 0.98 | Zn4 | 2.98 |
| I5 | 0.92 | 0.594 0.188 0.014 | 1.00 | Zn3 | 2.97 |
| I6 | 0.92 | 0.625 0.875 0.779 | 0.98 | Zn4 | 3.01 |
| I1 | 0.92 | 0.688 0.208 0.557 | 0.98 | Zn2 | 2.91 |

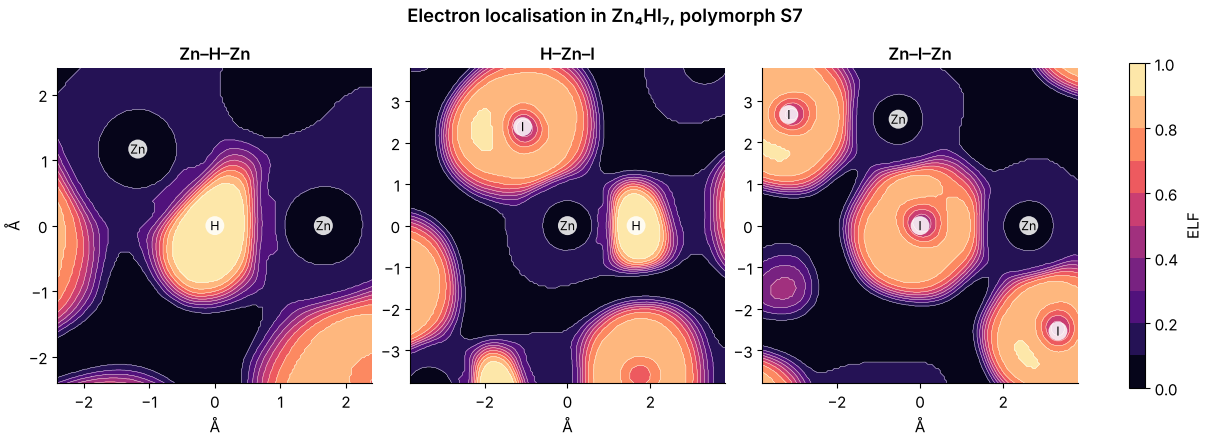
The electron localisation function of the valence electrons in planes through Zn–H–Zn, H–Zn–I and Zn–I–Zn. Atoms within 0.35 Å of a plane are labelled, and values inside their cores mean nothing. Any specks or ragged edges where the density is low are numerical noise.

VASP averages an electron's electrostatic energy in the smooth density over a small sphere round each nucleus. Between atoms of one element, a lower energy tends to bind the core electrons more tightly. It isn't a core level, which also feels exchange and correlation, and the true shape of the atom's own shells inside its sphere. So calculated core levels can split by more or less. These are VASP's values in eV, with the atoms in order of atomic number.

```
 average (electrostatic) potential at core
       1 -33.5140       2 -33.5140       3 -71.6852       4 -71.6609       5 -71.6969
       6 -71.6803       7 -71.6802       8 -71.6969       9 -71.6610      10 -71.6851
      11 -98.2791      12 -98.3233      13 -98.2788      14 -98.1659      15 -98.3231
      16 -98.3261      17 -98.3233      18 -98.1790      19 -98.3231      20 -98.1658
      21 -98.2788      22 -98.1790      23 -98.3261      24 -98.2791
```

| Site | Energy at the core (eV) | Below the element's mean (eV) | Madelung potential of the Bader charges (V) | Of the nominal charges (V) |
| --- | --- | --- | --- | --- |
| Zn1 | -71.685 | 0.00 | -5.98 | -14.89 |
| Zn2 | -71.661 | -0.02 | -5.55 | -13.79 |
| Zn3 | -71.697 | +0.02 | -5.94 | -14.77 |
| Zn4 | -71.680 | 0.00 | -5.52 | -13.66 |
| H | -33.514 | 0.00 | +8.02 | +19.94 |
| I1 | -98.279 | +0.01 | +3.48 | +8.77 |
| I2 | -98.323 | +0.06 | +3.63 | +8.81 |
| I3 | -98.279 | +0.01 | +3.54 | +8.83 |
| I4 | -98.166 | -0.10 | +3.50 | +8.65 |
| I5 | -98.323 | +0.06 | +3.78 | +9.19 |
| I6 | -98.326 | +0.06 | +3.71 | +9.06 |
| I7 | -98.179 | -0.09 | +3.47 | +8.61 |

The Madelung potentials are Ewald sums over point charges at the other nuclei. A higher one binds electrons more tightly, but it leaves out the atom's own charge and the shapes of its neighbours, so it need not follow small shifts. Their energy, E = ½ Σ qV, is -1.33 eV per atom with the Bader charges and -8.17 with the nominal ones.

## Thermal expansion and heat capacity of polymorph S7

The phonons here are calculated in the learned interatomic potential that was used for the structure search.

A harmonic crystal doesn't expand. A real one does because its frequencies change with strain, so that straining it can lower the phonons' free energy at the cost of some elastic energy. Two routes are taken. The first expands to first order about the static structure, which gives every direction. The second finds the least of the free energy over several volumes, which also gives the bulk modulus against temperature, but it keeps the static shape of the cell at each volume. Neither includes the change of frequency that the phonons' own amplitudes bring.

### Polymorph S7

The structure (C2, 24 atoms) was taken from DFT and relaxed again in the learned potential, since phonons need a structure at rest in the forces that are used. Its volume went from 33.796 to 33.315 Å³ per atom, a change of −1.4%, and the furthest that an atom moved within the cell was 0.038 Å. The conventional cell is then a = 13.869, b = 5.193 and c = 22.802 Å, with α = 90.0°, β = 103.2° and γ = 90.0°.

The force constants come from moving each of the 24 atoms of the primitive cell by ±0.02 Å along three axes, in a supercell of 240 atoms whose shortest repeat is 19.5 Å. On a mesh of 16×12×4 wave vectors, which avoids Γ, the frequencies reach 52.42 THz and average 5.38 THz. As interpolated, the lowest is imaginary, at 0.04i THz, and the 0.01% of the modes that are imaginary or under 0.1 THz are left out of every sum.

The mesh's modes are spread as follows, per atom of the crystal. Each mode is divided among the elements by their shares of its kinetic energy.

| Frequency (THz) | All | H | Zn | I |
| --- | --- | --- | --- | --- |
| 0.00 to 1.75 | 1.0116 | 0.0006 | 0.2013 | 0.8097 |
| 1.75 to 3.50 | 0.5716 | 0.0009 | 0.1328 | 0.4379 |
| 3.50 to 5.24 | 0.6883 | 0.0014 | 0.3170 | 0.3699 |
| 5.24 to 6.99 | 0.4784 | 0.0002 | 0.3462 | 0.1320 |
| 13.98 to 15.73 | 0.0833 | 0.0828 | 0.0001 | 0.0004 |
| 26.21 to 27.96 | 0.0833 | 0.0813 | 0.0020 | 0.0000 |
| 50.68 to 52.43 | 0.0833 | 0.0828 | 0.0005 | 0.0000 |

#### Heat capacity and entropy

With x = hν/kT, a mode adds k·x²eˣ/(eˣ − 1)² to the heat capacity, k[x/(eˣ − 1) − ln(1 − e⁻ˣ)] to the entropy, and hν/2 + kT ln(1 − e⁻ˣ) to the free energy. These are averaged over the mesh, and given per atom. The mean square frequency is 113.02 THz², which corresponds to a Debye temperature of (h/k)·√(5⟨ν²⟩/3) = 659 K.

| T (K) | Free energy (meV) | Energy (meV) | Entropy (k) | Cv (k) | Cv (J/(g K)) |
| --- | --- | --- | --- | --- | --- |
| 0 | 33.39 | 33.39 | 0.0000 | 0.0000 | 0.0000 |
| 30 | 32.83 | 34.45 | 0.6292 | 0.9913 | 0.0859 |
| 40 | 32.14 | 35.44 | 0.9565 | 1.2882 | 0.1117 |
| 50 | 31.18 | 36.66 | 1.2711 | 1.5338 | 0.1330 |
| 75 | 27.66 | 40.48 | 1.9843 | 1.9771 | 0.1714 |
| 100 | 22.71 | 45.05 | 2.5926 | 2.2418 | 0.1944 |
| 125 | 16.55 | 50.07 | 3.1116 | 2.4035 | 0.2084 |
| 150 | 9.35 | 55.37 | 3.5598 | 2.5086 | 0.2175 |
| 200 | −7.64 | 66.47 | 4.3006 | 2.6344 | 0.2284 |
| 250 | −27.50 | 77.99 | 4.8969 | 2.7072 | 0.2347 |
| 300 | −49.70 | 89.77 | 5.3950 | 2.7555 | 0.2389 |
| 350 | −73.89 | 101.72 | 5.8225 | 2.7906 | 0.2419 |
| 400 | −99.80 | 113.81 | 6.1970 | 2.8177 | 0.2443 |
| 450 | −127.23 | 125.99 | 6.5302 | 2.8396 | 0.2462 |
| 500 | −156.03 | 138.27 | 6.8303 | 2.8578 | 0.2478 |
| 600 | −217.21 | 163.03 | 7.3540 | 2.8865 | 0.2502 |
| 700 | −282.55 | 188.00 | 7.8007 | 2.9078 | 0.2521 |
| 800 | −351.48 | 213.13 | 8.1900 | 2.9240 | 0.2535 |
| 900 | −423.58 | 238.38 | 8.5352 | 2.9366 | 0.2546 |
| 1000 | −498.48 | 263.73 | 8.8451 | 2.9464 | 0.2554 |

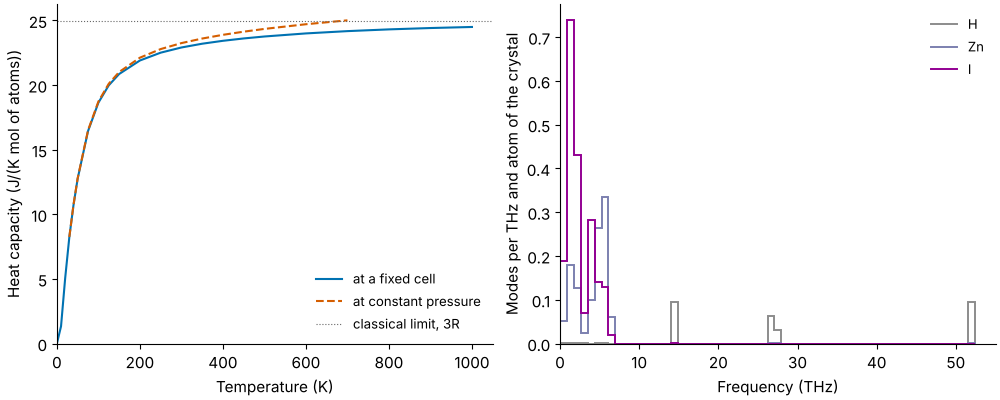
The lattice's heat capacity in S7 (left), and the density of the phonons from which it comes, divided among the elements by their shares of each mode's kinetic energy (right). The curve at constant pressure ends before the strain from warming passes 1.7% in the mean or 3% in one direction.

#### Stiffness

The cell was strained by ±0.6% in each of the six Voigt directions, with shears as engineering strains, and its atoms were relaxed each time. x, y and z are the Cartesian axes in which the conventional cell's unit vectors are a = (1.000, 0.000, 0.000), b = (0.000, 1.000, 0.000), c = (−0.228, 0.000, 0.974). Stresses are in GPa, and positive in tension.

| Strain | xx | yy | zz | yz | xz | xy | Energy (meV/atom) | Largest shift (Å) |
| --- | --- | --- | --- | --- | --- | --- | --- | --- |
| +xx | 0.102 | 0.040 | 0.042 | 0.000 | 0.005 | 0.000 | 0.067 | 0.019 |
| −xx | −0.113 | −0.043 | −0.044 | 0.000 | −0.005 | 0.000 | 0.071 | 0.019 |
| +yy | 0.040 | 0.091 | 0.087 | 0.000 | −0.001 | 0.000 | 0.059 | 0.013 |
| −yy | −0.042 | −0.093 | −0.090 | 0.000 | 0.000 | 0.000 | 0.060 | 0.013 |
| +zz | 0.041 | 0.085 | 0.172 | 0.000 | −0.030 | 0.000 | 0.108 | 0.027 |
| −zz | −0.044 | −0.090 | −0.176 | 0.000 | 0.030 | 0.000 | 0.109 | 0.027 |
| +yz | 0.000 | −0.001 | −0.001 | 0.095 | 0.000 | −0.004 | 0.061 | 0.009 |
| −yz | 0.000 | −0.001 | −0.001 | −0.095 | 0.000 | 0.004 | 0.061 | 0.009 |
| +xz | 0.004 | −0.001 | −0.031 | 0.000 | 0.026 | 0.000 | 0.018 | 0.019 |
| −xz | −0.006 | 0.000 | 0.031 | 0.000 | −0.026 | 0.000 | 0.018 | 0.018 |
| +xy | −0.001 | −0.001 | −0.001 | −0.004 | −0.001 | 0.039 | 0.027 | 0.013 |
| −xy | −0.001 | −0.001 | −0.001 | 0.004 | −0.001 | −0.039 | 0.026 | 0.013 |

Each column of the stiffness is the difference between two such stresses over 0.012. So C₁₁ = (0.102 − (−0.113))/0.012 = 17.9 GPa. Making the matrix symmetric and giving it the relaxed structure's symmetry changes no entry by more than 0.1 GPa.

| C (GPa) | xx | yy | zz | yz | xz | xy |
| --- | --- | --- | --- | --- | --- | --- |
| xx | 17.9 | 6.9 | 7.1 | 0.0 | 0.8 | 0.0 |
| yy | 6.9 | 15.4 | 14.7 | 0.0 | −0.1 | 0.0 |
| zz | 7.1 | 14.7 | 29.0 | 0.0 | −5.0 | 0.0 |
| yz | 0.0 | 0.0 | 0.0 | 15.9 | 0.0 | −0.6 |
| xz | 0.8 | −0.1 | −5.0 | 0.0 | 4.4 | 0.0 |
| xy | 0.0 | 0.0 | 0.0 | −0.6 | 0.0 | 6.6 |

Its least eigenvalue is 2.1 GPa, so it resists every strain. Its inverse is the compliance S, and one over the sum of S's upper left nine entries is the static bulk modulus under even pressure, 11.6 GPa.

#### Grüneisen parameters

The force constants were calculated again in each of the twelve strained cells. A mode with eigenvector e and angular frequency ω then has γᵢ = −⟨e|∂D/∂εᵢ|e⟩/(2ω²) = −∂ln ω/∂εᵢ, where D is the dynamical matrix, and its volume parameter is the mean of γ along x, y and z. The optical modes at Γ are these. Each tensor is given the relaxed structure's symmetry, since a supercell can have less. Modes within 0.005 THz share their mean. No separate long-range electric term is added to the phonons, so the splitting of longitudinal from transverse optical modes is missing at Γ and rough near it.

| Mode | THz | Mostly | γ xx | γ yy | γ zz | γ volume |
| --- | --- | --- | --- | --- | --- | --- |
| 4 | 0.47 | I 78% | 4.85 | 2.48 | 0.40 | 2.58 |
| 5 | 0.49 | I 79% | 4.25 | 2.59 | 0.82 | 2.55 |
| 6 | 0.77 | I 76% | 0.65 | 1.24 | 2.02 | 1.30 |
| 7 | 0.79 | I 79% | 0.64 | 1.24 | 1.79 | 1.22 |
| 8 | 0.97 | I 75% | 2.19 | 1.69 | 0.44 | 1.44 |
| 9 | 1.05 | I 80% | 1.35 | 1.54 | 2.00 | 1.63 |
| 10 | 1.13 | I 83% | 0.50 | 1.53 | 1.66 | 1.23 |
| 11 | 1.16 | I 76% | 1.78 | 1.49 | 0.48 | 1.25 |
| 12 | 1.25 | I 84% | 0.70 | 1.20 | 1.53 | 1.14 |
| 13 | 1.44 | I 84% | 0.58 | 0.61 | 0.53 | 0.57 |
| 14 | 1.50 | I 85% | 0.47 | 1.47 | 1.61 | 1.18 |
| 15 | 1.53 | I 72% | 0.93 | 1.21 | 1.81 | 1.32 |
| 16 | 1.54 | I 92% | 0.93 | 1.21 | 1.81 | 1.32 |
| 17 | 1.58 | I 71% | 1.10 | 1.00 | 0.92 | 1.01 |
| 18 | 1.61 | I 74% | 0.32 | 0.32 | 0.33 | 0.32 |
| 19 | 1.69 | I 90% | 0.51 | 1.36 | 1.20 | 1.02 |
| 20 | 1.71 | I 85% | 0.50 | 0.55 | 0.51 | 0.52 |
| 21 | 1.71 | I 78% | 0.58 | 1.06 | 1.41 | 1.02 |
| 22 | 1.72 | I 90% | 0.58 | 1.06 | 1.41 | 1.02 |
| 23 | 1.75 | I 67% | 0.21 | 0.34 | 0.59 | 0.38 |
| 24 | 1.80 | I 87% | 0.11 | 0.49 | 0.75 | 0.45 |
| 25 | 1.83 | I 83% | 0.40 | 0.81 | 0.50 | 0.57 |
| 26 | 1.85 | I 87% | 0.21 | 0.62 | 1.02 | 0.62 |
| 27 | 1.97 | I 89% | 0.95 | 1.32 | 1.50 | 1.26 |
| 28 | 1.98 | I 80% | 0.74 | 0.83 | 1.10 | 0.89 |
| 29 | 1.99 | I 73% | 0.87 | 0.98 | 1.36 | 1.07 |
| 30 | 1.99 | I 87% | 0.87 | 0.98 | 1.36 | 1.07 |
| 31 | 2.07 | I 64% | 0.02 | 0.37 | 0.59 | 0.32 |
| 32 | 2.12 | I 69% | 0.70 | 0.45 | −0.07 | 0.36 |
| 33 | 2.19 | I 78% | 0.76 | 0.86 | 0.56 | 0.73 |
| 34 | 2.31 | I 65% | 0.16 | 0.16 | 0.42 | 0.25 |
| 35 | 2.33 | I 70% | 0.45 | 0.32 | 0.01 | 0.26 |
| 36 | 2.46 | I 76% | 0.59 | 0.24 | −0.08 | 0.25 |
| 37 | 2.93 | I 72% | 0.41 | 0.32 | 0.32 | 0.35 |
| 38 | 2.95 | I 73% | 0.58 | 0.29 | 0.16 | 0.34 |
| 39 | 3.51 | I 98% | 0.52 | 0.50 | 0.75 | 0.59 |
| 40 | 3.65 | I 96% | 0.43 | 0.45 | 0.76 | 0.55 |
| 41 | 3.86 | I 95% | 0.64 | 0.52 | 0.76 | 0.64 |
| 42 | 3.97 | I 98% | 0.40 | 0.26 | 0.64 | 0.43 |
| 43 | 4.03 | I 60% | 0.42 | −0.03 | 0.58 | 0.32 |
| 44 | 4.09 | Zn 55% | 0.72 | 0.04 | 1.00 | 0.59 |
| 45 | 4.13 | I 59% | 0.34 | 0.03 | 0.66 | 0.34 |
| 46 | 4.21 | Zn 56% | 0.59 | 0.15 | 1.02 | 0.59 |
| 47 | 4.74 | Zn 66% | 0.44 | 0.61 | 0.39 | 0.48 |
| 48 | 4.77 | Zn 58% | 0.56 | 0.41 | 0.95 | 0.64 |
| 49 | 4.79 | Zn 60% | 0.52 | −0.13 | 0.89 | 0.42 |
| 50 | 4.87 | Zn 61% | 0.44 | −0.03 | 0.94 | 0.45 |
| 51 | 4.93 | Zn 63% | 0.36 | 0.23 | 0.84 | 0.48 |
| 52 | 4.97 | Zn 67% | 0.33 | −0.09 | 0.65 | 0.30 |
| 53 | 5.10 | Zn 65% | 0.39 | 0.42 | 0.81 | 0.54 |
| 54 | 5.16 | Zn 61% | 0.37 | 0.84 | 1.08 | 0.77 |
| 55 | 5.25 | Zn 70% | 0.32 | 0.62 | 0.53 | 0.49 |
| 56 | 5.43 | Zn 73% | 0.24 | 0.50 | 0.67 | 0.47 |
| 57 | 5.46 | Zn 67% | 0.30 | 0.54 | 0.97 | 0.60 |
| 58 | 5.61 | Zn 73% | 0.24 | 0.64 | 0.31 | 0.40 |
| 59 | 5.64 | Zn 72% | 0.17 | 0.61 | 0.24 | 0.34 |
| 60 | 5.70 | Zn 72% | 0.31 | 0.46 | 0.43 | 0.40 |
| 61 | 5.72 | Zn 74% | 0.32 | 0.44 | 0.35 | 0.37 |
| 62 | 5.73 | Zn 74% | 0.19 | 0.49 | 0.89 | 0.52 |
| 63 | 6.03 | Zn 74% | 0.25 | 0.48 | 0.56 | 0.43 |
| 64 | 6.11 | Zn 75% | 0.15 | 0.52 | 0.70 | 0.46 |
| 65 | 6.14 | Zn 74% | 0.43 | 0.45 | 0.37 | 0.42 |
| 66 | 6.21 | Zn 74% | 0.40 | 0.41 | 0.47 | 0.43 |
| 67 | 14.38 | H 99% | −0.04 | −0.70 | −0.57 | −0.44 |
| 68 | 14.45 | H 99% | −0.06 | −0.72 | −0.62 | −0.47 |
| 69 | 27.07 | H 98% | 0.24 | 1.25 | 0.75 | 0.75 |
| 70 | 27.17 | H 98% | 0.24 | 1.21 | 0.76 | 0.73 |
| 71 | 52.00 | H 99% | 0.09 | 0.41 | 0.40 | 0.30 |
| 72 | 52.31 | H 99% | 0.08 | 0.39 | 0.38 | 0.28 |

Over the whole mesh, with the branches numbered by frequency at each wave vector:

| Branch | Range (THz) | Mean γ | Its standard deviation | Heat capacity at 300 K (k) | Mostly |
| --- | --- | --- | --- | --- | --- |
| 1 | 0.04i to 0.76 | 1.71 | 1.96 | 0.992 | I 78% |
| 2 | 0.11 to 0.80 | 1.70 | 1.35 | 0.999 | I 78% |
| 3 | 0.19 to 0.84 | 1.74 | 1.18 | 0.999 | I 79% |
| 4 | 0.39 to 0.89 | 1.69 | 0.97 | 0.999 | I 78% |
| 5 | 0.50 to 0.95 | 1.59 | 0.88 | 0.999 | I 78% |
| 6 | 0.63 to 1.02 | 1.66 | 0.72 | 0.998 | I 78% |
| 7 | 0.71 to 1.07 | 1.62 | 0.65 | 0.998 | I 79% |
| 8 | 0.86 to 1.14 | 1.62 | 0.55 | 0.998 | I 80% |
| 9 | 0.95 to 1.19 | 1.45 | 0.41 | 0.997 | I 80% |
| 10 | 1.02 to 1.25 | 1.31 | 0.26 | 0.997 | I 82% |
| 11 | 1.17 to 1.31 | 1.18 | 0.21 | 0.997 | I 82% |
| 12 | 1.21 to 1.40 | 1.01 | 0.21 | 0.996 | I 82% |
| 13 | 1.27 to 1.45 | 0.97 | 0.22 | 0.996 | I 82% |
| 14 | 1.32 to 1.49 | 0.82 | 0.24 | 0.996 | I 81% |
| 15 | 1.34 to 1.56 | 0.82 | 0.22 | 0.996 | I 81% |
| 16 | 1.37 to 1.57 | 0.93 | 0.25 | 0.996 | I 82% |
| 17 | 1.41 to 1.61 | 0.87 | 0.22 | 0.995 | I 80% |
| 18 | 1.43 to 1.64 | 0.86 | 0.26 | 0.995 | I 81% |
| 19 | 1.46 to 1.68 | 0.86 | 0.26 | 0.995 | I 80% |
| 20 | 1.48 to 1.70 | 0.87 | 0.25 | 0.995 | I 81% |
| 21 | 1.54 to 1.72 | 0.85 | 0.22 | 0.994 | I 80% |
| 22 | 1.57 to 1.74 | 0.75 | 0.28 | 0.994 | I 79% |
| 23 | 1.62 to 1.77 | 0.73 | 0.19 | 0.994 | I 80% |
| 24 | 1.63 to 1.81 | 0.83 | 0.21 | 0.994 | I 81% |
| 25 | 1.67 to 1.84 | 0.76 | 0.16 | 0.993 | I 80% |
| 26 | 1.72 to 1.85 | 0.77 | 0.17 | 0.993 | I 80% |
| 27 | 1.81 to 1.95 | 0.65 | 0.15 | 0.993 | I 77% |
| 28 | 1.86 to 1.98 | 0.71 | 0.17 | 0.992 | I 76% |
| 29 | 1.93 to 2.09 | 0.64 | 0.17 | 0.991 | I 77% |
| 30 | 2.00 to 2.14 | 0.67 | 0.23 | 0.991 | I 79% |
| 31 | 2.06 to 2.21 | 0.62 | 0.29 | 0.990 | I 76% |
| 32 | 2.10 to 2.25 | 0.66 | 0.29 | 0.990 | I 77% |
| 33 | 2.17 to 2.31 | 0.65 | 0.27 | 0.989 | I 78% |
| 34 | 2.26 to 2.33 | 0.63 | 0.35 | 0.989 | I 75% |
| 35 | 2.33 to 2.44 | 0.30 | 0.08 | 0.988 | I 73% |
| 36 | 2.45 to 2.53 | 0.34 | 0.04 | 0.987 | I 76% |
| 37 | 2.84 to 2.93 | 0.25 | 0.03 | 0.982 | I 74% |
| 38 | 2.90 to 2.95 | 0.30 | 0.03 | 0.982 | I 73% |
| 39 | 3.50 to 3.56 | 0.54 | 0.04 | 0.974 | I 96% |
| 40 | 3.56 to 3.65 | 0.51 | 0.03 | 0.973 | I 95% |
| 41 | 3.79 to 3.90 | 0.55 | 0.04 | 0.969 | I 97% |
| 42 | 3.91 to 3.98 | 0.50 | 0.05 | 0.967 | I 97% |
| 43 | 4.02 to 4.15 | 0.57 | 0.09 | 0.965 | Zn 53% |
| 44 | 4.05 to 4.17 | 0.44 | 0.10 | 0.964 | I 55% |
| 45 | 4.13 to 4.23 | 0.43 | 0.07 | 0.964 | I 56% |
| 46 | 4.19 to 4.27 | 0.56 | 0.06 | 0.963 | Zn 52% |
| 47 | 4.68 to 4.77 | 0.44 | 0.02 | 0.954 | Zn 64% |
| 48 | 4.70 to 4.80 | 0.48 | 0.04 | 0.954 | Zn 64% |
| 49 | 4.78 to 4.93 | 0.48 | 0.07 | 0.951 | Zn 63% |
| 50 | 4.83 to 4.96 | 0.38 | 0.09 | 0.950 | Zn 65% |
| 51 | 4.93 to 5.09 | 0.36 | 0.07 | 0.948 | Zn 66% |
| 52 | 4.97 to 5.12 | 0.39 | 0.09 | 0.947 | Zn 66% |
| 53 | 5.01 to 5.19 | 0.49 | 0.06 | 0.946 | Zn 65% |
| 54 | 5.08 to 5.26 | 0.56 | 0.07 | 0.945 | Zn 65% |
| 55 | 5.15 to 5.38 | 0.54 | 0.07 | 0.944 | Zn 67% |
| 56 | 5.25 to 5.43 | 0.48 | 0.04 | 0.941 | Zn 70% |
| 57 | 5.37 to 5.51 | 0.53 | 0.06 | 0.940 | Zn 69% |
| 58 | 5.40 to 5.61 | 0.46 | 0.04 | 0.938 | Zn 71% |
| 59 | 5.51 to 5.66 | 0.45 | 0.04 | 0.936 | Zn 72% |
| 60 | 5.56 to 5.70 | 0.47 | 0.04 | 0.935 | Zn 73% |
| 61 | 5.65 to 5.83 | 0.48 | 0.03 | 0.933 | Zn 74% |
| 62 | 5.71 to 6.01 | 0.46 | 0.04 | 0.931 | Zn 74% |
| 63 | 5.83 to 6.15 | 0.50 | 0.04 | 0.928 | Zn 73% |
| 64 | 5.87 to 6.22 | 0.47 | 0.04 | 0.926 | Zn 73% |
| 65 | 6.06 to 6.24 | 0.42 | 0.01 | 0.923 | Zn 74% |
| 66 | 6.10 to 6.50 | 0.47 | 0.04 | 0.921 | Zn 74% |
| 67 | 14.28 to 14.53 | −0.45 | 0.01 | 0.653 | H 99% |
| 68 | 14.35 to 14.65 | −0.45 | 0.01 | 0.650 | H 99% |
| 69 | 26.92 to 27.13 | 0.75 | 0.00 | 0.255 | H 98% |
| 70 | 26.93 to 27.32 | 0.74 | 0.01 | 0.253 | H 98% |
| 71 | 51.79 to 52.11 | 0.30 | 0.00 | 0.017 | H 99% |
| 72 | 52.06 to 52.42 | 0.29 | 0.00 | 0.016 | H 99% |

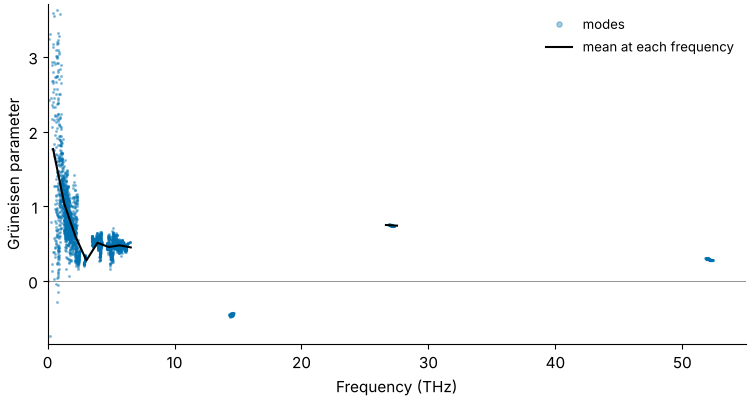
The volume Grüneisen parameters of 2,500 modes of S7 picked at random from the mesh, of which 23 lie outside the plot. A positive one softens as the crystal swells. Modes with a negative one hold 2.2% of the heat capacity at 300 K.

#### Expansion to first order

Warming at a fixed cell builds up a thermal pressure, positive in compression, whose slope with temperature is Σ c·γᵢ/V over the modes, where c is a mode's heat capacity. Letting the cell yield turns that into α = S·Σ c·γ/V. At 300 K, Cv = 2.7555 k per atom and V = 33.315 Å³ per atom, so Cv/V = 1.1419 MPa/K.

| Direction | γ, weighted by heat capacity | Thermal pressure's slope (MPa/K) | α (10⁻⁶/K) |
| --- | --- | --- | --- |
| xx | 0.721 | 0.824 | 31.46 |
| yy | 0.676 | 0.772 | 23.50 |
| zz | 0.816 | 0.931 | 13.33 |
| yz | 0.000 | 0.000 | 0.00 |
| xz | −0.020 | −0.022 | 4.94 |
| xy | 0.000 | 0.000 | 0.00 |

The first three add up to a volume coefficient of 68.3×10⁻⁶/K, and the shears are engineering strains. The tensor's principal values are 13.0, 23.5, 31.8×10⁻⁶/K. Zero-point motion alone swells the static cell by 0.56% in volume. The heat capacity at constant pressure adds T·V·α·C·α, which is 0.0408 k per atom at 300 K.

| T (K) | γ = αBV/Cv | α along a (10⁻⁶/K) | along b | along c | α volume | Volume over the static one (%) | Cp (J/(K mol of atoms)) |
| --- | --- | --- | --- | --- | --- | --- | --- |
| 30 | 1.089 | 19.98 | 17.62 | 1.72 | 38.40 | 0.617 | 8.253 |
| 40 | 0.988 | 22.54 | 20.39 | 3.14 | 45.28 | 0.659 | 10.730 |
| 50 | 0.918 | 24.39 | 21.76 | 4.64 | 50.13 | 0.707 | 12.782 |
| 75 | 0.821 | 27.33 | 23.00 | 7.79 | 57.74 | 0.843 | 16.498 |
| 100 | 0.775 | 28.90 | 23.33 | 9.79 | 61.82 | 0.993 | 18.731 |
| 125 | 0.750 | 29.82 | 23.36 | 11.02 | 64.11 | 1.150 | 20.107 |
| 150 | 0.733 | 30.39 | 23.29 | 11.80 | 65.46 | 1.312 | 21.013 |
| 200 | 0.714 | 31.01 | 23.17 | 12.64 | 66.93 | 1.644 | 22.121 |
| 250 | 0.703 | 31.31 | 23.25 | 13.02 | 67.74 | 1.981 | 22.787 |
| 300 | 0.697 | 31.46 | 23.50 | 13.18 | 68.29 | 2.321 | 23.250 |
| 350 | 0.692 | 31.54 | 23.81 | 13.24 | 68.73 | 2.663 | 23.603 |
| 400 | 0.689 | 31.57 | 24.14 | 13.25 | 69.08 | 3.008 | 23.890 |
| 450 | 0.686 | 31.59 | 24.45 | 13.25 | 69.37 | 3.354 | 24.134 |
| 500 | 0.685 | 31.59 | 24.74 | 13.23 | 69.61 | 3.701 | 24.348 |
| 600 | 0.681 | 31.58 | 25.22 | 13.20 | 70.00 | 4.400 | 24.710 |
| 700 | 0.679 | 31.57 | 25.60 | 13.16 | 70.28 | 5.101 | 25.012 |

Under 30 K the mesh is too coarse for the few modes that count. By 800 K the strain from warming has passed 1.7% in the mean or 3% in one direction, and a theory of first order gives no value.

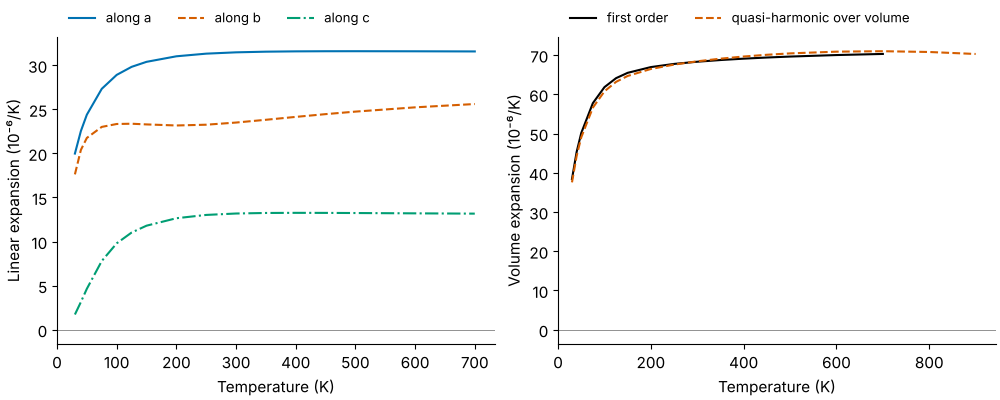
The coefficients of thermal expansion of S7, along the conventional cell's axes to first order (left) and of its volume (right). The first-order curves end before the strain from warming passes 1.7% in the mean or 3% in one direction. The quasi-harmonic curve ends where its least free energy leaves the volumes in the fit, or at 1,000 K.

#### The quasi-harmonic approximation over volume

At each of these volumes the cell's shape and the atoms were relaxed in the static potential, and the phonons were calculated again. Energies are in meV per atom, the static one being measured from the static minimum.

| Change (%) | Volume (Å³/atom) | Static energy | Static pressure (GPa) | Lowest mode (THz) | Mean (THz) | Phonons' free energy at 0 K | 300 K | 600 K | 900 K | In the fit |
| --- | --- | --- | --- | --- | --- | --- | --- | --- | --- | --- |
| −3.5 | 32.149 | 1.64 | 0.472 | 0.04 | 5.467 | 33.91 | −47.69 | −213.41 | −417.97 | yes |
| −2.0 | 32.649 | 0.51 | 0.254 | 0.02 | 5.428 | 33.68 | −48.57 | −215.08 | −420.44 | yes |
| −1.0 | 32.982 | 0.12 | 0.122 | 0.01i | 5.404 | 33.53 | −49.16 | −216.19 | −422.07 | yes |
| 0.0 | 33.315 | 0.00 | 0.000 | 0.04i | 5.382 | 33.39 | −49.70 | −217.21 | −423.58 | yes |
| 1.0 | 33.648 | 0.12 | −0.111 | 0.04i | 5.361 | 33.26 | −50.25 | −218.24 | −425.11 | yes |
| 2.0 | 33.982 | 0.46 | −0.211 | 0.05i | 5.341 | 33.13 | −50.76 | −219.21 | −426.53 | yes |
| 3.5 | 34.481 | 1.33 | −0.344 | 0.06i | 5.315 | 32.97 | −51.48 | −220.58 | −428.55 | yes |
| 5.0 | 34.981 | 2.58 | −0.456 | 0.08i | 5.291 | 32.82 | −52.19 | −221.92 | −430.54 | yes |
| 7.0 | 35.647 | 4.73 | −0.575 | 0.11i | 5.263 | 32.65 | −53.04 | −223.55 | −432.95 | yes |
| 9.5 | 36.480 | 7.72 | −0.610 | 0.08i | 5.254 | 32.60 | −53.39 | −224.21 | −433.92 | no |

Modes that are imaginary or under 0.1 THz are left out of the sums, and take their entropy with them. So the fit uses the longest run of volumes round the static one in which a real lowest mode keeps a third of its frequency, the share that is left out changes by under 0.05%, the cell relaxed, and the results lie on smooth curves.

The static energy is fitted by a third-order Birch–Murnaghan curve, which gives the calculated pressures within 0.01 GPa, and the phonons' free energy by a parabola, which misses it at 300 K by at most 0.010 meV per atom. Their sum F is least at the equilibrium volume. There B = V·∂²F/∂V², α = (∂s/∂V)/B with s the entropy, and Cp = Cv + T·V·B·α².

| T (K) | Volume (Å³/atom) | B (GPa) | α volume (10⁻⁶/K) | The same to first order | Cp (J/(K mol of atoms)) |
| --- | --- | --- | --- | --- | --- |
| 0 | 33.4977 | 11.4 | 0.0 | 0.0 | 0.000 |
| 50 | 33.5450 | 11.3 | 49.0 | 50.1 | 12.813 |
| 75 | 33.5896 | 11.2 | 56.6 | 57.7 | 16.523 |
| 100 | 33.6394 | 11.1 | 60.8 | 61.8 | 18.748 |
| 125 | 33.6919 | 11.0 | 63.2 | 64.1 | 20.116 |
| 150 | 33.7452 | 10.9 | 64.7 | 65.5 | 21.014 |
| 200 | 33.8563 | 10.7 | 66.4 | 66.9 | 22.110 |
| 250 | 33.9700 | 10.5 | 67.6 | 67.7 | 22.767 |
| 300 | 34.0863 | 10.3 | 68.4 | 68.3 | 23.221 |
| 350 | 34.2035 | 10.2 | 69.1 | 68.7 | 23.565 |
| 400 | 34.3224 | 10.0 | 69.6 | 69.1 | 23.842 |
| 450 | 34.4422 | 9.8 | 70.1 | 69.4 | 24.074 |
| 500 | 34.5638 | 9.7 | 70.4 | 69.6 | 24.275 |
| 600 | 34.8086 | 9.4 | 70.9 | 70.0 | 24.606 |
| 700 | 35.0561 | 9.1 | 71.0 | 70.3 | 24.868 |
| 800 | 35.3054 | 8.9 | 70.8 | none | 25.080 |
| 900 | 35.5555 | 8.7 | 70.3 | none | 25.251 |

By 1000 K the least free energy has left the volumes in the fit, and no value is given.

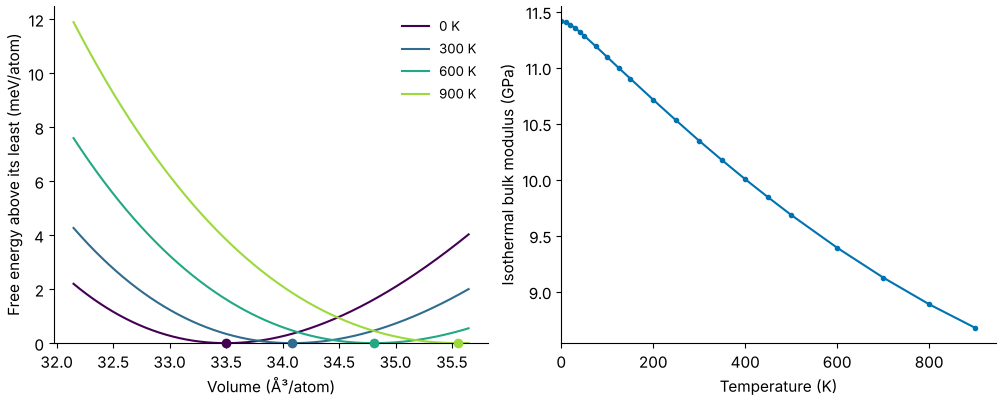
The fitted quasi-harmonic free energy of S7 against volume, each curve measured from its own lowest value, with a dot on each minimum that lies inside the range (left). The bulk modulus is the curvature at the minimum (right).

#### Error bars

The first-order calculation was repeated with a supercell of 120 atoms, a mesh of 12×8×2 and strains of ±1.0%. Its lowest mode is 0.07 THz. At 300 K the two runs give the following.

| Run | α along a (10⁻⁶/K) | along b | along c | α volume | γ = αBV/Cv | Static B (GPa) | Cp (J/(K mol of atoms)) | Entropy (J/(K mol of atoms)) |
| --- | --- | --- | --- | --- | --- | --- | --- | --- |
| Main | 31.46 | 23.50 | 13.18 | 68.29 | 0.70 | 11.65 | 23.25 | 44.86 |
| Repeated | 32.53 | 25.52 | 11.99 | 68.62 | 0.70 | 11.64 | 23.25 | 44.90 |

The fit over volume was repeated without an outer volume.

| Fit | B (GPa) | α volume (10⁻⁶/K) |
| --- | --- | --- |
| All volumes | 10.35 | 68.40 |
| Without the smallest | 10.37 | 68.26 |
| Without the largest | 10.43 | 67.88 |

The potential was tested against r²SCAN+rVV10 in a cell of 24 atoms of S7, at rest and with every atom moved at random by about 0.06 Å along each axis, one way and then the opposite way. The part of the forces that changes sign is harmonic, and the part that keeps its sign is anharmonic.

| Part | DFT's rms force (eV/Å) | The potential's over DFT's, by least squares | Rms miss |
| --- | --- | --- | --- |
| Harmonic | 0.3541 | 1.03 | 4% |
| Anharmonic | 0.0878 | 1.04 | 6% |

Scaling each set of constants to match DFT gives a further row. The expansion goes as the cubic constants over the square of the harmonic ones, γ as their plain ratio, B as the harmonic ones, and the entropy as −1.5R times their logarithm.

| Value | Source | Arithmetic | Change |
| --- | --- | --- | --- |
| Volume expansion, first order (10⁻⁶/K) | supercell, mesh and strain | 68.62 − 68.29 | 0.33 |
| Volume expansion, first order (10⁻⁶/K) | the two theories | 68.40 − 68.29 | 0.11 |
| Volume expansion, first order (10⁻⁶/K) | the potential against DFT | 68.29 × (1.03²/1.04 − 1) | 1.37 |
| Volume expansion, quasi-harmonic over volume (10⁻⁶/K) | the two theories | 68.29 − 68.40 | −0.11 |
| Volume expansion, quasi-harmonic over volume (10⁻⁶/K) | the fit's range | 67.88 − 68.40 | −0.52 |
| Volume expansion, quasi-harmonic over volume (10⁻⁶/K) | the potential against DFT | 68.40 × (1.03²/1.04 − 1) | 1.37 |
| Grüneisen parameter, αBV/Cv | supercell, mesh and strain | 0.70 − 0.70 | 0.00 |
| Grüneisen parameter, αBV/Cv | the two theories | 0.11 × 0.0102, which is BV/Cv in 10⁶ K | 0.00 |
| Grüneisen parameter, αBV/Cv | the potential against DFT | 0.70 × (1.03/1.04 − 1) | −0.01 |
| Cp (J/(K mol of atoms)) | supercell, mesh and strain | 23.25 − 23.25 | 0.00 |
| Cp (J/(K mol of atoms)) | the expansion's bar | 2 × 1.41/68.29 × 0.34, which is Cp − Cv | 0.01 |
| Vibrational entropy (J/(K mol of atoms)) | supercell, mesh and strain | 44.90 − 44.86 | 0.04 |
| Vibrational entropy (J/(K mol of atoms)) | the potential against DFT | 1.5R × ln 1.03 | 0.37 |
| Static bulk modulus (GPa) | supercell, mesh and strain | 11.64 − 11.65 | −0.01 |
| Static bulk modulus (GPa) | the potential against DFT | 11.65 × (1/1.03 − 1) | −0.34 |
| Bulk modulus, quasi-harmonic over volume (GPa) | the fit's range | 10.43 − 10.35 | 0.08 |
| Bulk modulus, quasi-harmonic over volume (GPa) | the potential against DFT | 10.35 × (1/1.03 − 1) | −0.30 |

A value's bar is the root of the sum of the squares of its changes, and at least one in the last place that is printed.

### The polymorph's values

| At 300 K | Value | Error bar | The bar covers |
| --- | --- | --- | --- |
| Volume expansion, first order (10⁻⁶/K) | 68.3 | ±1.4 | supercell, mesh and strain; the two theories; the potential against DFT |
| Volume expansion, quasi-harmonic over volume (10⁻⁶/K) | 68.4 | ±1.5 | the two theories; the fit's range; the potential against DFT |
| Grüneisen parameter, αBV/Cv | 0.70 | ±0.01 | supercell, mesh and strain; the two theories; the potential against DFT |
| Cp (J/(K mol of atoms)) | 23.25 | ±0.01 | supercell, mesh and strain; the expansion's bar |
| Vibrational entropy (J/(K mol of atoms)) | 44.86 | ±0.37 | supercell, mesh and strain; the potential against DFT |
| Static bulk modulus (GPa) | 11.6 | ±0.3 | supercell, mesh and strain; the potential against DFT |
| Bulk modulus, quasi-harmonic over volume (GPa) | 10.3 | ±0.3 | the fit's range; the potential against DFT |
| Cp (J/(g K)) | 0.242 | ±0.001 | supercell, mesh and strain; the expansion's bar |
| Debye temperature of the hot limit, from the mean square frequency (K) | 659 | not calculated | nothing |

The linear expansion of S7 at 300 K, to first order and in 10⁻⁶/K, is:

| Run | Along a | Along b | Along c | Least principal value | Middle | Greatest |
| --- | --- | --- | --- | --- | --- | --- |
| Main | 31.5 | 23.5 | 13.2 | 13.0 | 23.5 | 31.8 |
| Repeated with other settings | 32.5 | 25.5 | 12.0 | 10.6 | 25.5 | 32.5 |

As a test, six supercells were drawn from the harmonic phonons' own distribution of displacements, with zero-point motion. This is the rms force that the harmonic constants miss in them, as a share of the whole, at the first of 100, 300 and 600 K where it passes 40%. A large share need not shift an element's mean frequency much.

| T (K) | All atoms of S7 | H | Zn | I |
| --- | --- | --- | --- | --- |
| 300 | 36% | 40% | 40% | 28% |
| 600 | 42% | 47% | 46% | 38% |

No bar covers anharmonicity beyond the quasi-harmonic level or the functional's error. The test against DFT enters only as overall ratios of the forces in a fixed cell, and strains nothing, so the potential's error can be far over these bars, most of all in the bulk modulus. With the force constants interpolated between the supercell's own wave vectors, S7 has imaginary modes down to 0.04i THz, which are left out of any sum that meets them. They may be artefacts of that interpolation. In S7 42% of the rms force at 600 K isn't harmonic, so its values at that temperature and above are rough. For Zn in S7 40% of the rms force isn't harmonic at 300 K, so that element's motion is rough from there. No separate long-range electric term is added to the phonons, so the splitting of longitudinal from transverse optical modes is missing at Γ and rough near it. Values above room temperature assume that the phase survives.

## Thermal conductivity of the lattice of polymorph S7

The phonons here are calculated in the learned interatomic potential that was used for the structure search.

Phonons carry heat in two ways. Each mode travels as a particle until it is scattered, which gives κ = Σ c·v·v·τ/V from its heat capacity c, group velocity v and lifetime τ. Where branches lie closer together than their widths, heat also passes between them like a wave. That second part, the coherence, comes from the terms of the Green–Kubo formula that join two different branches at one wave vector, each weighted by a Lorentzian of their difference in frequency with the sum of their widths. It is negligible in simple crystals, but its share grows with temperature, and it can dominate in large or soft cells. Both need the modes' widths, and so the cubic part of the energy.

### Polymorph S7

The structure (24 atoms in the primitive cell) is at rest in the potential, and its harmonic constants come from a supercell of 240 atoms.

#### How anharmonic it is

Six supercells were drawn at each temperature from the harmonic phonons' own distribution of displacements, with zero-point motion and without modes under 0.3 THz. The measure is the rms of the force that the harmonic constants miss, over the rms of the whole force. Perturbation theory is taken here to be rough where that passes 0.4.

| T (K) | All atoms | H | Zn | I |
| --- | --- | --- | --- | --- |
| 100 | 0.335 | 0.379 | 0.371 | 0.173 |
| 300 | 0.362 | 0.400 | 0.401 | 0.283 |
| 600 | 0.423 | 0.466 | 0.459 | 0.375 |

#### Third-order force constants

Each atom of the primitive cell was moved by ±0.03 Å along each axis, together with each atom within 6.79 Å of it, in a supercell of 144 atoms. That took 32,688 supercells. From the force F on a third atom, Φ = −[F(+,+) − F(+,−) − F(−,+) + F(−,−)]/(4h²), where h is the step. The constants were kept for the 17,394 ordered sets of three atoms, the first in the primitive cell, that all lie within that range of one another. They should not depend on the order of the three, and averaging over the orders changed them by 0.50%. They should also sum to zero over any one atom, since moving the whole crystal costs nothing. The cut-off breaks that rule slightly, and restoring it changed them by 0.55%.

#### Widths

A mode decays into two others, or merges with one, at a rate given by the golden rule, and its width is that rate over 2π. The sum runs over a mesh of 264 wave vectors, of which 78 are distinct, with tetrahedra for the conservation of energy. Natural isotopes add a width that doesn't depend on temperature. Widths here are full widths in THz, and a lifetime is τ = 1/(2π × width). These are the optical modes at Γ. The rule fails for a mode that is wider than its frequency, and overstates the isotopes' width in a flat branch. No separate long-range electric term is added to the phonons, so the splitting of longitudinal from transverse optical modes is missing at Γ and rough near it.

| Mode | THz | Width at 100 K | 300 K | 600 K | From isotopes | Lifetime at 300 K (ps) |
| --- | --- | --- | --- | --- | --- | --- |
| 4 | 0.47 | 0.0032 | 0.0098 | 0.0197 | 0.0000 | 16.2 |
| 5 | 0.49 | 0.0026 | 0.0079 | 0.0160 | 0.0000 | 20.0 |
| 6 | 0.77 | 0.0049 | 0.0156 | 0.0315 | 0.0000 | 10.2 |
| 7 | 0.79 | 0.0040 | 0.0128 | 0.0257 | 0.0000 | 12.4 |
| 8 | 0.97 | 0.0037 | 0.0119 | 0.0240 | 0.0000 | 13.3 |
| 9 | 1.05 | 0.0039 | 0.0125 | 0.0252 | 0.0000 | 12.7 |
| 10 | 1.13 | 0.0032 | 0.0100 | 0.0201 | 0.0000 | 15.9 |
| 11 | 1.16 | 0.0048 | 0.0153 | 0.0309 | 0.0000 | 10.3 |
| 12 | 1.25 | 0.0059 | 0.0184 | 0.0370 | 0.0000 | 8.64 |
| 13 | 1.44 | 0.0058 | 0.0188 | 0.0378 | 0.0001 | 8.45 |
| 14 | 1.50 | 0.0067 | 0.0215 | 0.0432 | 0.0001 | 7.39 |
| 15 | 1.53 | 0.0047 | 0.0150 | 0.0303 | 0.0002 | 10.5 |
| 16 | 1.54 | 0.0091 | 0.0282 | 0.0566 | 0.0000 | 5.64 |
| 17 | 1.58 | 0.0065 | 0.0211 | 0.0425 | 0.0002 | 7.47 |
| 18 | 1.61 | 0.0067 | 0.0224 | 0.0452 | 0.0002 | 7.05 |
| 19 | 1.69 | 0.0067 | 0.0204 | 0.0409 | 0.0001 | 7.78 |
| 20 | 1.71 | 0.0075 | 0.0238 | 0.0480 | 0.0001 | 6.64 |
| 21 | 1.71 | 0.0088 | 0.0281 | 0.0565 | 0.0002 | 5.64 |
| 22 | 1.72 | 0.0115 | 0.0359 | 0.0722 | 0.0001 | 4.42 |
| 23 | 1.75 | 0.0073 | 0.0244 | 0.0495 | 0.0004 | 6.40 |
| 24 | 1.80 | 0.0091 | 0.0278 | 0.0557 | 0.0001 | 5.71 |
| 25 | 1.83 | 0.0105 | 0.0326 | 0.0655 | 0.0000 | 4.88 |
| 26 | 1.85 | 0.0118 | 0.0369 | 0.0742 | 0.0001 | 4.30 |
| 27 | 1.97 | 0.0143 | 0.0432 | 0.0865 | 0.0000 | 3.68 |
| 28 | 1.98 | 0.0120 | 0.0393 | 0.0793 | 0.0000 | 4.05 |
| 29 | 1.99 | 0.0134 | 0.0446 | 0.0902 | 0.0001 | 3.56 |
| 30 | 1.99 | 0.0120 | 0.0377 | 0.0757 | 0.0000 | 4.22 |
| 31 | 2.07 | 0.0076 | 0.0236 | 0.0475 | 0.0005 | 6.58 |
| 32 | 2.12 | 0.0089 | 0.0272 | 0.0546 | 0.0002 | 5.81 |
| 33 | 2.19 | 0.0122 | 0.0375 | 0.0752 | 0.0002 | 4.22 |
| 34 | 2.31 | 0.0110 | 0.0339 | 0.0679 | 0.0008 | 4.59 |
| 35 | 2.33 | 0.0118 | 0.0358 | 0.0717 | 0.0001 | 4.44 |
| 36 | 2.46 | 0.0149 | 0.0448 | 0.0897 | 0.0004 | 3.52 |
| 37 | 2.93 | 0.0108 | 0.0324 | 0.0649 | 0.0047 | 4.29 |
| 38 | 2.95 | 0.0126 | 0.0380 | 0.0761 | 0.0000 | 4.19 |
| 39 | 3.51 | 0.0200 | 0.0605 | 0.1211 | 0.0000 | 2.63 |
| 40 | 3.65 | 0.0215 | 0.0654 | 0.1311 | 0.0000 | 2.43 |
| 41 | 3.86 | 0.0254 | 0.0758 | 0.1516 | 0.0000 | 2.10 |
| 42 | 3.97 | 0.0189 | 0.0575 | 0.1153 | 0.0000 | 2.77 |
| 43 | 4.03 | 0.0344 | 0.1120 | 0.2260 | 0.0008 | 1.41 |
| 44 | 4.09 | 0.0340 | 0.1112 | 0.2245 | 0.0083 | 1.33 |
| 45 | 4.13 | 0.0297 | 0.0977 | 0.1972 | 0.0053 | 1.55 |
| 46 | 4.21 | 0.0377 | 0.1245 | 0.2515 | 0.0295 | 1.03 |
| 47 | 4.74 | 0.0216 | 0.0682 | 0.1371 | 0.0115 | 2.00 |
| 48 | 4.77 | 0.0265 | 0.0819 | 0.1643 | 0.0059 | 1.81 |
| 49 | 4.79 | 0.0314 | 0.0976 | 0.1959 | 0.0023 | 1.59 |
| 50 | 4.87 | 0.0298 | 0.0915 | 0.1836 | 0.0112 | 1.55 |
| 51 | 4.93 | 0.0303 | 0.0905 | 0.1810 | 0.0125 | 1.55 |
| 52 | 4.97 | 0.0301 | 0.0896 | 0.1790 | 0.0036 | 1.71 |
| 53 | 5.10 | 0.0204 | 0.0595 | 0.1186 | 0.0333 | 1.72 |
| 54 | 5.16 | 0.0173 | 0.0510 | 0.1018 | 0.0224 | 2.17 |
| 55 | 5.25 | 0.0120 | 0.0353 | 0.0706 | 0.0054 | 3.91 |
| 56 | 5.43 | 0.0264 | 0.0748 | 0.1488 | 0.0114 | 1.84 |
| 57 | 5.46 | 0.0186 | 0.0527 | 0.1048 | 0.0114 | 2.48 |
| 58 | 5.61 | 0.0318 | 0.0888 | 0.1762 | 0.0261 | 1.39 |
| 59 | 5.64 | 0.0292 | 0.0814 | 0.1617 | 0.0266 | 1.47 |
| 60 | 5.70 | 0.0359 | 0.0991 | 0.1964 | 0.0173 | 1.37 |
| 61 | 5.72 | 0.0279 | 0.0775 | 0.1538 | 0.0460 | 1.29 |
| 62 | 5.73 | 0.0365 | 0.1010 | 0.2003 | 0.0181 | 1.34 |
| 63 | 6.03 | 0.0390 | 0.1063 | 0.2104 | 0.0135 | 1.33 |
| 64 | 6.11 | 0.0277 | 0.0755 | 0.1495 | 0.0285 | 1.53 |
| 65 | 6.14 | 0.0617 | 0.1663 | 0.3288 | 0.0498 | 0.737 |
| 66 | 6.21 | 0.0479 | 0.1290 | 0.2552 | 0.0301 | 1.00 |
| 67 | 14.38 | 0.0002 | 0.0007 | 0.0014 | 0.1202 | 1.32 |
| 68 | 14.45 | 0.0002 | 0.0007 | 0.0014 | 0.1370 | 1.16 |
| 69 | 27.07 | 0.0020 | 0.0061 | 0.0124 | 0.6649 | 0.237 |
| 70 | 27.17 | 0.0020 | 0.0059 | 0.0118 | 0.2407 | 0.645 |
| 71 | 52.00 | 0.0489 | 0.1547 | 0.3135 | 1.7125 | 0.0852 |
| 72 | 52.31 | 0.0920 | 0.2606 | 0.5138 | 0.8536 | 0.143 |

Over the whole mesh at 300 K, with the branches numbered by frequency and the means weighted by heat capacity:

| Branch | Mean THz | Heat capacity (kJ/(m³ K)) | Mean speed (km/s) | Mean width (THz) | Particle conductivity (mW/(m K)) |
| --- | --- | --- | --- | --- | --- |
| 1 | 0.53 | 17.1 | 0.749 | 0.0126 | 85.4 |
| 2 | 0.62 | 17.2 | 0.641 | 0.0128 | 63.5 |
| 3 | 0.69 | 17.2 | 0.626 | 0.0146 | 55.2 |
| 4 | 0.75 | 17.2 | 0.616 | 0.0153 | 50.2 |
| 5 | 0.82 | 17.2 | 0.718 | 0.0158 | 52.2 |
| 6 | 0.89 | 17.2 | 0.628 | 0.0166 | 36.3 |
| 7 | 0.96 | 17.2 | 0.621 | 0.0183 | 32.2 |
| 8 | 1.04 | 17.2 | 0.545 | 0.0180 | 21.4 |
| 9 | 1.09 | 17.2 | 0.530 | 0.0186 | 20.1 |
| 10 | 1.17 | 17.2 | 0.501 | 0.0180 | 21.9 |
| 11 | 1.23 | 17.2 | 0.475 | 0.0188 | 13.4 |
| 12 | 1.30 | 17.2 | 0.361 | 0.0177 | 9.2 |
| 13 | 1.35 | 17.2 | 0.315 | 0.0181 | 6.1 |
| 14 | 1.39 | 17.2 | 0.255 | 0.0183 | 4.1 |
| 15 | 1.42 | 17.2 | 0.280 | 0.0183 | 4.7 |
| 16 | 1.45 | 17.2 | 0.277 | 0.0193 | 4.4 |
| 17 | 1.48 | 17.2 | 0.257 | 0.0203 | 3.6 |
| 18 | 1.52 | 17.2 | 0.275 | 0.0195 | 4.5 |
| 19 | 1.54 | 17.2 | 0.275 | 0.0204 | 4.3 |
| 20 | 1.58 | 17.2 | 0.272 | 0.0210 | 3.8 |
| 21 | 1.62 | 17.2 | 0.212 | 0.0207 | 2.5 |
| 22 | 1.65 | 17.2 | 0.240 | 0.0215 | 3.0 |
| 23 | 1.69 | 17.2 | 0.212 | 0.0217 | 2.4 |
| 24 | 1.71 | 17.2 | 0.213 | 0.0236 | 2.2 |
| 25 | 1.75 | 17.2 | 0.250 | 0.0242 | 2.9 |
| 26 | 1.79 | 17.1 | 0.260 | 0.0264 | 2.8 |
| 27 | 1.87 | 17.1 | 0.426 | 0.0289 | 6.9 |
| 28 | 1.93 | 17.1 | 0.278 | 0.0358 | 2.7 |
| 29 | 2.02 | 17.1 | 0.266 | 0.0384 | 2.1 |
| 30 | 2.07 | 17.1 | 0.331 | 0.0367 | 3.7 |
| 31 | 2.15 | 17.1 | 0.230 | 0.0358 | 1.7 |
| 32 | 2.19 | 17.1 | 0.213 | 0.0373 | 1.3 |
| 33 | 2.25 | 17.1 | 0.180 | 0.0385 | 1.0 |
| 34 | 2.30 | 17.1 | 0.122 | 0.0394 | 0.5 |
| 35 | 2.39 | 17.1 | 0.134 | 0.0366 | 0.5 |
| 36 | 2.49 | 17.0 | 0.098 | 0.0459 | 0.2 |
| 37 | 2.88 | 17.0 | 0.103 | 0.0391 | 0.3 |
| 38 | 2.93 | 17.0 | 0.063 | 0.0424 | 0.1 |
| 39 | 3.52 | 16.8 | 0.067 | 0.0695 | 0.1 |
| 40 | 3.61 | 16.8 | 0.108 | 0.0732 | 0.2 |
| 41 | 3.86 | 16.7 | 0.105 | 0.0729 | 0.2 |
| 42 | 3.95 | 16.7 | 0.075 | 0.0651 | 0.1 |
| 43 | 4.11 | 16.7 | 0.132 | 0.1328 | 0.2 |
| 44 | 4.13 | 16.7 | 0.130 | 0.1060 | 0.3 |
| 45 | 4.18 | 16.6 | 0.155 | 0.0985 | 0.3 |
| 46 | 4.23 | 16.6 | 0.104 | 0.1236 | 0.1 |
| 47 | 4.71 | 16.5 | 0.103 | 0.0924 | 0.1 |
| 48 | 4.73 | 16.5 | 0.112 | 0.1052 | 0.2 |
| 49 | 4.87 | 16.4 | 0.150 | 0.0961 | 0.4 |
| 50 | 4.92 | 16.4 | 0.194 | 0.0958 | 0.7 |
| 51 | 5.01 | 16.4 | 0.214 | 0.1067 | 0.5 |
| 52 | 5.06 | 16.4 | 0.183 | 0.0994 | 0.4 |
| 53 | 5.13 | 16.3 | 0.199 | 0.0801 | 0.7 |
| 54 | 5.18 | 16.3 | 0.237 | 0.0728 | 1.0 |
| 55 | 5.23 | 16.3 | 0.317 | 0.0670 | 1.7 |
| 56 | 5.35 | 16.3 | 0.270 | 0.0669 | 1.2 |
| 57 | 5.42 | 16.2 | 0.292 | 0.0786 | 1.1 |
| 58 | 5.50 | 16.2 | 0.267 | 0.0917 | 0.9 |
| 59 | 5.57 | 16.2 | 0.223 | 0.1005 | 0.5 |
| 60 | 5.63 | 16.1 | 0.231 | 0.1146 | 0.6 |
| 61 | 5.71 | 16.1 | 0.244 | 0.1311 | 0.6 |
| 62 | 5.79 | 16.1 | 0.367 | 0.1289 | 1.4 |
| 63 | 5.96 | 16.0 | 0.327 | 0.1174 | 1.0 |
| 64 | 6.03 | 16.0 | 0.320 | 0.1335 | 0.8 |
| 65 | 6.13 | 15.9 | 0.201 | 0.1932 | 0.3 |
| 66 | 6.22 | 15.9 | 0.376 | 0.1611 | 1.4 |
| 67 | 14.43 | 11.3 | 0.234 | 0.1241 | 0.4 |
| 68 | 14.52 | 11.2 | 0.313 | 0.1180 | 0.6 |
| 69 | 27.02 | 4.4 | 0.194 | 0.5135 | 0.3 |
| 70 | 27.09 | 4.4 | 0.358 | 0.4336 | 0.1 |
| 71 | 51.97 | 0.3 | 0.339 | 1.1539 | 0.0 |
| 72 | 52.24 | 0.3 | 0.477 | 0.9661 | 0.0 |

The heat capacity comes to 1.14 MJ/(m³ K), and the last column to 0.552 W/(m K). The mean mode moves at 0.29 km/s and has a width of 0.062 THz, against a mean spacing between branches of 52.42/72 = 0.73 THz. Weighted by the particle conductivity, the median speed is 1.01 km/s, the median lifetime 12 ps and the median mean free path 14 nm.

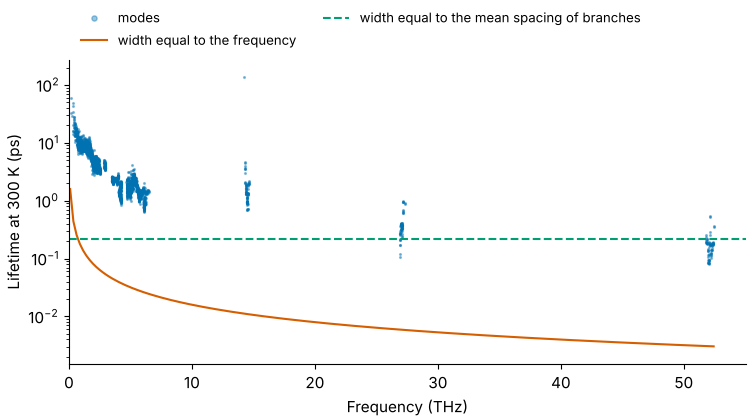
The lifetimes at 300 K of 2,500 modes of S7, picked at random from the mesh's distinct wave vectors. Modes below the dashed line overlap their neighbours, as do some above it where branches crowd. Below the solid line a mode would hardly oscillate, and none of those drawn lies there.

#### The conductivity

Conductivities are in W/(m K). x, y and z are the Cartesian axes in which the conventional cell's unit vectors are a = (1.000, 0.000, 0.000), b = (0.000, 1.000, 0.000), c = (−0.228, 0.000, 0.974).

| T (K) | xx | yy | zz | yz | xz | xy | Mean as particles | Mean between branches | Mean in total | Width ÷ frequency, capped at 100%, mean by heat capacity |
| --- | --- | --- | --- | --- | --- | --- | --- | --- | --- | --- |
| 50 | 1.821 | 3.933 | 4.882 | 0.000 | −0.830 | 0.000 | 3.517 | 0.028 | 3.545 | 0.2% |
| 100 | 0.880 | 1.911 | 2.423 | 0.000 | −0.417 | 0.000 | 1.673 | 0.065 | 1.738 | 0.5% |
| 150 | 0.599 | 1.298 | 1.681 | 0.000 | −0.292 | 0.000 | 1.105 | 0.088 | 1.193 | 0.8% |
| 200 | 0.464 | 1.003 | 1.326 | 0.000 | −0.231 | 0.000 | 0.827 | 0.104 | 0.931 | 1.1% |
| 300 | 0.332 | 0.718 | 0.980 | 0.000 | −0.172 | 0.000 | 0.552 | 0.125 | 0.677 | 1.6% |
| 400 | 0.268 | 0.579 | 0.810 | 0.000 | −0.142 | 0.000 | 0.415 | 0.138 | 0.552 | 2.1% |
| 500 | 0.230 | 0.498 | 0.708 | 0.000 | −0.124 | 0.000 | 0.333 | 0.146 | 0.479 | 2.6% |
| 600 | 0.206 | 0.444 | 0.640 | 0.000 | −0.111 | 0.000 | 0.278 | 0.152 | 0.430 | 3.1% |
| 750 | 0.183 | 0.391 | 0.571 | 0.000 | −0.098 | 0.000 | 0.223 | 0.158 | 0.381 | 3.9% |
| 900 | 0.168 | 0.356 | 0.523 | 0.000 | −0.089 | 0.000 | 0.186 | 0.163 | 0.349 | 4.6% |

At 300 K the principal values are 0.289, 0.718 and 1.02, and the terms between branches give 18% of the mean. From 300 to 600 K the mean goes as T to the power −0.65, where particles with a classical heat capacity would give −1. The value at 50 K hangs on few modes, and is the least sure.

With the heat capacity C, the mean conductivity gives the diffusivity κ/C, which sets how fast a change of temperature spreads, and the effusivity √(κC), which sets how much heat a surface takes up.

| T (K) | κ (W/(m K)) | C (MJ/(m³ K)) | Diffusivity (mm²/s) | Effusivity (W √s/(m² K)) |
| --- | --- | --- | --- | --- |
| 100 | 1.74 | 0.929 | 1.87 | 1270 |
| 300 | 0.677 | 1.14 | 0.593 | 880 |
| 600 | 0.430 | 1.20 | 0.360 | 720 |

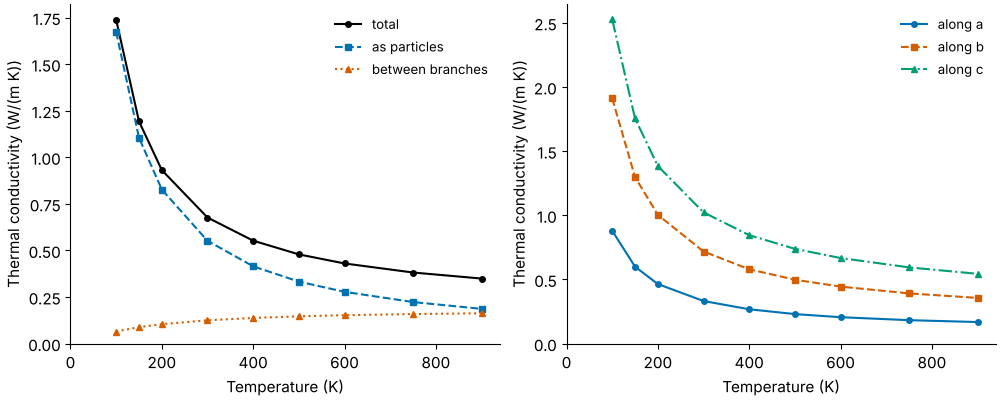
The lattice's thermal conductivity of S7, from the first run (on a mesh, with Lorentzian lines), as the mean over directions with its two parts (left), and in total along the conventional cell's axes (right).

#### Which phonons carry it

| Frequency (THz) | Particle conductivity at 300 K (mW/(m K)) |
| --- | --- |
| 0.00 to 2.62 | 532.9 |
| 2.62 to 5.24 | 6.3 |
| 5.24 to 7.86 | 10.9 |
| 7.86 to 10.49 | 0.0 |
| 10.49 to 13.11 | 0.0 |
| 13.11 to 15.73 | 1.0 |
| 15.73 to 18.35 | 0.0 |
| 18.35 to 20.97 | 0.0 |
| 20.97 to 23.59 | 0.0 |
| 23.59 to 26.21 | 0.0 |
| 26.21 to 28.84 | 0.5 |
| 28.84 to 31.46 | 0.0 |
| 31.46 to 34.08 | 0.0 |
| 34.08 to 36.70 | 0.0 |
| 36.70 to 39.32 | 0.0 |
| 39.32 to 41.94 | 0.0 |
| 41.94 to 44.57 | 0.0 |
| 44.57 to 47.19 | 0.0 |
| 47.19 to 49.81 | 0.0 |
| 49.81 to 52.43 | 0.0 |

| Mean free path up to (nm) | Share of the particle conductivity |
| --- | --- |
| 0.24 | 0.2% |
| 0.48 | 1.0% |
| 0.96 | 3.1% |
| 1.9 | 7.2% |
| 3.9 | 18.2% |
| 7.7 | 33.6% |
| 15 | 55.2% |
| 31 | 77.2% |
| 62 | 92.3% |
| 124 | 99.9% |

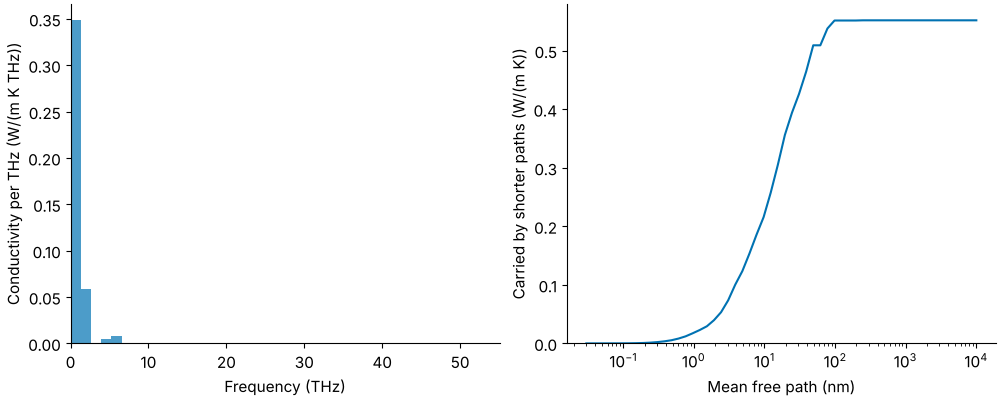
Which phonons of S7 carry the particle part of the conductivity at 300 K, by frequency (left) and accumulated over mean free path (right). Half of it comes from under 0.7 THz, and half from paths shorter than 14 nm.

Walls a distance L apart add a rate of about v/L to each mode. This is the mean conductivity with them, taking the terms between branches as unchanged, beside that of an isotopically pure crystal.

| T (K) | Large crystal | L = 10 nm | L = 30 nm | L = 100 nm | L = 1,000 nm | No isotopes |
| --- | --- | --- | --- | --- | --- | --- |
| 100 | 1.74 | 0.479 | 0.804 | 1.20 | 1.64 | unbounded in this theory |
| 300 | 0.677 | 0.379 | 0.496 | 0.595 | 0.666 | unbounded in this theory |
| 600 | 0.430 | 0.319 | 0.371 | 0.406 | 0.427 | unbounded in this theory |

#### Convergence

At 300 K, as means over directions in W/(m K):

| Run | Wave vectors | Range of the constants (Å) | As particles | Between branches | Total |
| --- | --- | --- | --- | --- | --- |
| Main | 264 | 6.79 | 0.552 | 0.125 | 0.677 |
| Coarser mesh | 108 | 6.79 | 0.413 | 0.153 | 0.566 |
| Coarser mesh and shorter range | 108 | 5.58 | 0.360 | 0.157 | 0.517 |

The bar below also uses the test against r²SCAN+rVV10 that was made for the thermal expansion, in which the potential's harmonic forces were 1.03 times DFT's, and its anharmonic ones 1.04 times.

The runs' differences give an error bar on the mean at 300 K. Where the finer mesh gives more, what a mesh misses is taken to go as its spacing. The particle part goes as the harmonic constants to the power 3.5, over the square of the cubic ones, and the coherence roughly as the root of the harmonic ones. Scaling each set to match DFT's forces gives the last two rows.

| Source | Arithmetic | Change (W/(m K)) |
| --- | --- | --- |
| Mesh, carried on to an endless one | (0.677 − 0.566)/(∛(264/108) − 1) | 0.320 |
| Range of the constants | 0.517 − 0.566 | −0.049 |
| The potential against DFT, in the particle part | 0.552 × (1.04²/1.03^3.5 − 1) | −0.014 |
| The potential against DFT, in the coherence | 0.125 × (1/√1.03 − 1) | −0.002 |

The root of the sum of their squares is 0.324 W/(m K).

A finite mesh misses the longest sound waves, and relaxation times treat collisions that keep the crystal momentum as if they resisted the flow. Both tend to make the value too low, and leaving out four-phonon scattering and defects makes it too high.

### The polymorph's values

At 300 K the mean is 0.7 ± 0.3 W/(m K). That bar is the mean's alone, and covers the mesh and the range of the third-order constants, and the potential's difference from DFT. It doesn't cover the harmonic supercell's size, four-phonon scattering, the shift of frequencies with temperature or defects, which may matter more.

At 300 K S7 conducts 0.332, 0.718 and 1.02 W/(m K) along its conventional axes a, b and c. Half of its particle part comes from mean free paths under 14 nm, and grains of 30 nm would bring the mean down to 0.496 W/(m K).

The value of S7 at 300 K is finite only because the isotopes' width stops modes that have almost no three-phonon decay. In a real crystal four-phonon scattering would limit them too. In S7 a coarser mesh changes the value at 300 K by −16%, so it isn't converged to better than that. With the force constants interpolated between the supercell's own wave vectors, S7 has imaginary modes down to 0.04i THz, which are left out of any sum that meets them. They may be artefacts of that interpolation. In S7 42% of the rms force at 600 K isn't harmonic, so its values at that temperature and above are rough. For Zn in S7 40% of the rms force isn't harmonic at 300 K, so that element's motion is rough from there. No separate long-range electric term is added to the phonons, so the splitting of longitudinal from transverse optical modes is missing at Γ and rough near it. The values are for a perfect crystal, and assume that the phase survives at each temperature.



Further known sources of error: the mesh of k-points or wave vectors.

## Powder patterns and thermal motion of polymorph S7

DFT here is VASP in r²SCAN+rVV10.

The phonons here are calculated in the learned interatomic potential that was used for the structure search.

A powder pattern is how a laboratory would recognise the phase. The lines' places follow from the cell by Bragg's law, λ = 2d sin θ, and their strengths from the structure factor F = Σ f·exp(−2π² g·U·g)·exp(2πi g·r), summed over the atoms. Here g is the reciprocal vector of length 1/d, r an atom's place, U its tensor of mean square displacements, and f its scattering strength. For X-rays f starts at the atomic number and falls with sin θ/λ, and for neutrons it's a fixed length, which doesn't grow with the atomic number. Both come from standard tables for neutral, natural atoms. The wavelength is set to λ = 1.5406 Å (copper Kα₁) throughout.

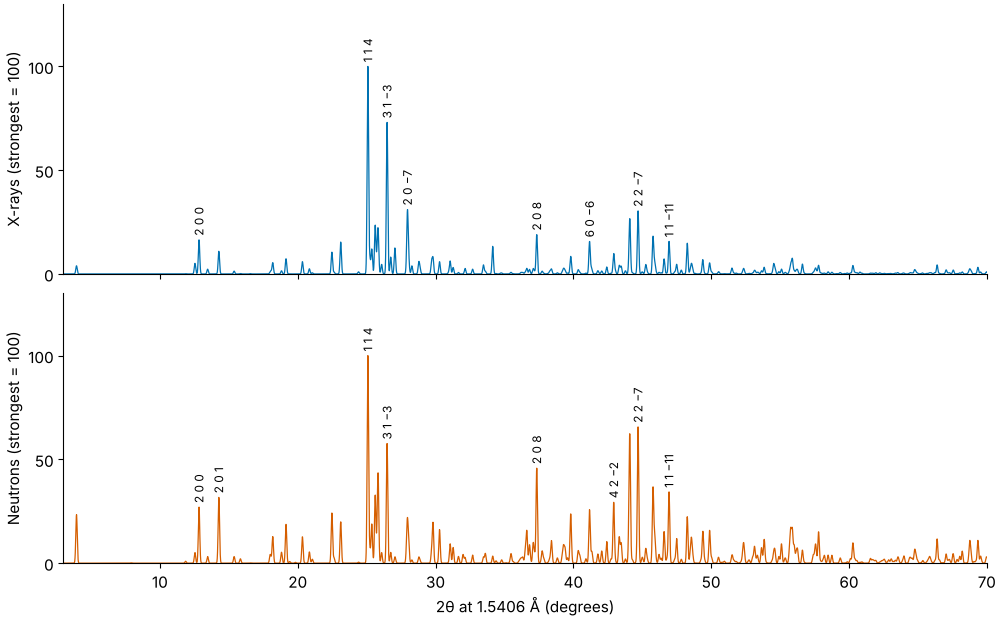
The calculated powder pattern of S7, for X-rays (top) and neutrons (bottom). Lines are given a full width of 0.12°, and some strong peaks are labelled, in the conventional cell of S7, by the reflection that adds the most at their top.

### Polymorph S7

DFT's static cell, in C2, has a = 14.021, b = 5.192 and c = 22.878 Å, with α = 90.0°, β = 103.1° and γ = 90.0°. The thermal strain comes from the learned potential's phonons in twelve strained cells. To first order it is the elastic compliance times Σ E·γ/V, where E is a mode's energy with its zero-point part, γ its Grüneisen tensor and V the volume. At 300 K that gives 0.92%, 1.06% and 0.37% along a, b and c. The cell then has a = 14.150, b = 5.247 and c = 22.963 Å, with α = 90.0°, β = 103.2° and γ = 90.0°, which is 2.3% larger in volume. The fractional coordinates are left as DFT's.

#### Thermal motion

An atom of mass m has U = Σ E·e·e*/(m·ω²), averaged over the mesh's wave vectors and summed over the branches, where E is a mode's energy with its zero-point part and e the atom's part of its eigenvector. These come from the learned potential's harmonic phonons, on a mesh of 16×12×4. A finite mesh misses a little of the longest waves' motion. At 300 K the distinct sites have the following, in Å², with B = 8π²U for the mean.

| Element and Wyckoff letter | x | y | z | Least U | Middle | Greatest | Mean U | B |
| --- | --- | --- | --- | --- | --- | --- | --- | --- |
| H c | 0.2804 | 0.8516 | 0.1160 | 0.0298 | 0.0556 | 0.0627 | 0.0494 | 3.90 |
| Zn c | 0.3429 | 0.0587 | 0.1652 | 0.0241 | 0.0277 | 0.0338 | 0.0285 | 2.25 |
| Zn c | 0.2705 | 0.5931 | 0.4360 | 0.0217 | 0.0305 | 0.0351 | 0.0291 | 2.30 |
| Zn c | 0.6921 | 0.6471 | 0.9332 | 0.0235 | 0.0278 | 0.0338 | 0.0283 | 2.24 |
| Zn c | 0.6883 | 0.5821 | 0.7045 | 0.0212 | 0.0302 | 0.0349 | 0.0288 | 2.27 |
| I c | 0.3689 | 0.8428 | 0.5296 | 0.0232 | 0.0257 | 0.0404 | 0.0298 | 2.35 |
| I c | 0.5426 | 0.3536 | 0.8828 | 0.0257 | 0.0275 | 0.0356 | 0.0296 | 2.34 |
| I c | 0.4490 | 0.8442 | 0.2616 | 0.0242 | 0.0260 | 0.0395 | 0.0299 | 2.36 |
| I c | 0.1795 | 0.8368 | 0.3384 | 0.0246 | 0.0259 | 0.0333 | 0.0280 | 2.21 |
| I c | 0.8507 | 0.3658 | 0.9727 | 0.0219 | 0.0270 | 0.0411 | 0.0300 | 2.37 |
| I c | 0.2092 | 0.3287 | 0.2032 | 0.0211 | 0.0266 | 0.0398 | 0.0292 | 2.30 |
| I c | 0.4025 | 0.3396 | 0.3933 | 0.0247 | 0.0257 | 0.0339 | 0.0281 | 2.22 |

| T (K) | Mean U of H | Mean U of Zn | Mean U of I |
| --- | --- | --- | --- |
| 0 | 0.0232 | 0.0029 | 0.0024 |
| 100 | 0.0298 | 0.0101 | 0.0100 |
| 200 | 0.0389 | 0.0193 | 0.0196 |
| 300 | 0.0494 | 0.0287 | 0.0292 |
| 400 | 0.0607 | 0.0381 | 0.0389 |
| 600 | 0.0846 | 0.0571 | 0.0583 |
| 900 | 0.1221 | 0.0855 | 0.0874 |

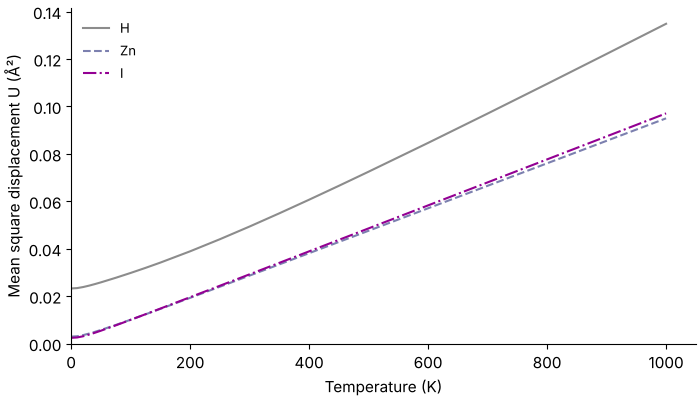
The harmonic mean square displacement along one direction in S7, averaged over directions and over each element's atoms. What remains at 0 K is zero-point motion.

#### The strongest X-ray line, worked through

For 1 1 4, d = 3.5465 Å, so 2θ = 25.09° and sin θ/λ = 0.1410 per Å. Each element's sum is over its atoms in the calculated cell of 24, and holds their phases and thermal factors.

| Element | f (electrons) | Sum, real part | Imaginary part |
| --- | --- | --- | --- |
| H | 0.74 | −0.076 | 0.027 |
| Zn | 26.45 | 2.892 | 1.949 |
| I | 46.33 | −5.961 | 9.284 |

Adding f times each sum gives |F| = 521.5 electrons. The line's strength is |F|² times the number of equivalent reflections, 4, times the Lorentz and polarisation factor (1 + cos²2θ)/(sin²θ·cos θ) = 39.5. Neutrons have the same form without the factor 1 + cos²2θ.

#### Lines

From 2θ = 3.1° to 70°, 227 distinct reflections reach 1% of the strongest for X-rays or for neutrons. These are the 150 strongest. Reflections that overlap are listed apart.

| h k l | d (Å) | 2θ (°) | Equivalents | X-ray F (electrons) | X-ray strength (strongest = 100) | Neutron F (fm) | Neutron strength (strongest = 100) |
| --- | --- | --- | --- | --- | --- | --- | --- |
| 0 0 1 | 22.3596 | 3.95 | 2 | 22.4 | 3.9 | 6.8 | 23.4 |
| 2 0 −1 | 7.0512 | 12.54 | 2 | 81.8 | 5.1 | 10.0 | 5.1 |
| 2 0 0 | 6.8893 | 12.84 | 2 | 150.1 | 16.5 | 23.6 | 27.0 |
| 2 0 −2 | 6.5714 | 13.46 | 2 | 58.8 | 2.3 | 8.5 | 3.2 |
| 2 0 1 | 6.1987 | 14.28 | 2 | 136.3 | 10.9 | 28.4 | 31.8 |
| 2 0 −3 | 5.7542 | 15.39 | 2 | 51.9 | 1.4 | 9.7 | 3.2 |
| 2 0 −4 | 4.9238 | 18.00 | 2 | 47.7 | 0.8 | 12.4 | 3.8 |
| 1 1 −1 | 4.8730 | 18.19 | 4 | 86.6 | 5.4 | 16.1 | 12.7 |
| 1 1 1 | 4.7105 | 18.82 | 4 | 47.7 | 1.5 | 10.7 | 5.3 |
| 1 1 −2 | 4.6307 | 19.15 | 4 | 106.6 | 7.3 | 20.6 | 18.7 |
| 1 1 2 | 4.3624 | 20.34 | 4 | 102.0 | 5.9 | 18.0 | 12.7 |
| 1 1 −3 | 4.2579 | 20.85 | 4 | 67.6 | 2.5 | 12.0 | 5.4 |
| 1 1 3 | 3.9520 | 22.48 | 4 | 150.6 | 10.5 | 27.3 | 24.2 |
| 2 0 4 | 3.9254 | 22.63 | 2 | 61.8 | 0.9 | 12.5 | 2.5 |
| 1 1 −4 | 3.8439 | 23.12 | 4 | 187.8 | 15.4 | 25.5 | 19.9 |
| 1 1 4 | 3.5465 | 25.09 | 4 | 521.5 | 100.0 | 61.8 | 100.0 |
| 4 0 −1 | 3.5275 | 25.23 | 2 | 151.5 | 4.2 | 18.6 | 4.5 |
| 4 0 −2 | 3.5256 | 25.24 | 2 | 129.2 | 3.0 | 12.7 | 2.1 |
| 3 1 −1 | 3.5073 | 25.37 | 4 | 182.2 | 11.9 | 27.1 | 18.8 |
| 3 1 −2 | 3.4740 | 25.62 | 4 | 257.7 | 23.4 | 36.0 | 32.6 |
| 3 1 0 | 3.4559 | 25.76 | 4 | 143.4 | 7.2 | 17.9 | 8.0 |
| 1 1 −5 | 3.4462 | 25.83 | 4 | 222.5 | 17.1 | 38.8 | 37.4 |
| 4 0 0 | 3.4447 | 25.84 | 2 | 114.8 | 2.3 | 16.6 | 3.4 |
| 2 0 5 | 3.4128 | 26.09 | 2 | 165.2 | 4.6 | 20.5 | 5.1 |
| 3 1 −3 | 3.3629 | 26.48 | 4 | 472.2 | 73.1 | 49.4 | 57.7 |
| 3 1 1 | 3.3303 | 26.75 | 4 | 159.2 | 8.1 | 15.0 | 5.2 |
| 4 0 1 | 3.2935 | 27.05 | 2 | 282.1 | 12.5 | 15.9 | 2.9 |
| 3 1 −4 | 3.1945 | 27.91 | 4 | 89.2 | 2.3 | 16.2 | 5.6 |
| 2 0 −7 | 3.1881 | 27.96 | 2 | 439.4 | 28.2 | 39.5 | 16.6 |
| 1 1 5 | 3.1784 | 28.05 | 4 | 148.6 | 6.4 | 20.7 | 9.1 |
| 3 1 2 | 3.1529 | 28.28 | 4 | 116.9 | 3.9 | 8.6 | 1.6 |
| 4 0 2 | 3.0993 | 28.78 | 2 | 196.6 | 5.3 | 16.3 | 2.7 |
| 1 1 −6 | 3.0901 | 28.87 | 4 | 100.0 | 2.7 | 4.9 | 0.5 |
| 2 0 6 | 3.0040 | 29.72 | 2 | 214.9 | 5.9 | 23.6 | 5.3 |
| 3 1 −5 | 2.9940 | 29.82 | 4 | 169.8 | 7.3 | 31.7 | 19.0 |
| 3 1 3 | 2.9484 | 30.29 | 4 | 155.1 | 5.9 | 29.7 | 16.2 |
| 4 0 −6 | 2.8771 | 31.06 | 2 | 230.0 | 6.2 | 32.6 | 9.3 |
| 1 1 6 | 2.8575 | 31.28 | 4 | 116.5 | 3.1 | 20.9 | 7.6 |
| 2 0 −8 | 2.8236 | 31.66 | 2 | 79.4 | 0.7 | 19.6 | 3.2 |
| 0 0 8 | 2.7950 | 32.00 | 2 | 8.1 | 0.0 | 22.4 | 4.2 |
| 3 1 −6 | 2.7829 | 32.14 | 4 | 92.4 | 1.9 | 12.0 | 2.4 |
| 3 1 4 | 2.7372 | 32.69 | 4 | 105.0 | 2.3 | 15.7 | 3.9 |
| 2 0 7 | 2.6748 | 33.47 | 2 | 206.6 | 4.2 | 19.5 | 2.9 |
| 4 0 −7 | 2.6641 | 33.61 | 2 | 113.6 | 1.3 | 24.9 | 4.7 |
| 0 2 0 | 2.6235 | 34.15 | 2 | 374.3 | 13.3 | 21.5 | 3.4 |
| 2 0 −9 | 2.5280 | 35.48 | 2 | 89.0 | 0.7 | 25.2 | 4.3 |
| 2 2 −1 | 2.4588 | 36.51 | 4 | 67.2 | 0.7 | 20.9 | 5.7 |
| 2 2 0 | 2.4518 | 36.62 | 4 | 126.9 | 2.6 | 34.4 | 15.2 |
| 5 1 0 | 2.4397 | 36.81 | 4 | 112.5 | 2.0 | 24.3 | 7.5 |
| 5 1 −4 | 2.4222 | 37.09 | 4 | 124.7 | 2.5 | 27.2 | 9.3 |
| 2 2 1 | 2.4160 | 37.18 | 4 | 80.0 | 1.0 | 17.8 | 4.0 |
| 2 0 8 | 2.4061 | 37.34 | 2 | 492.3 | 18.9 | 85.9 | 45.8 |
| 3 1 −8 | 2.3819 | 37.74 | 4 | 92.3 | 1.3 | 21.5 | 5.7 |
| 3 1 6 | 2.3418 | 38.41 | 4 | 121.3 | 2.2 | 28.8 | 9.8 |
| 6 0 0 | 2.2964 | 39.20 | 2 | 108.2 | 0.8 | 23.3 | 3.1 |
| 1 1 −9 | 2.2923 | 39.27 | 4 | 98.2 | 1.3 | 21.3 | 5.1 |
| 5 1 2 | 2.2894 | 39.32 | 4 | 104.2 | 1.5 | 18.3 | 3.8 |
| 2 0 −10 | 2.2850 | 39.40 | 2 | 133.9 | 1.2 | 31.3 | 5.5 |
| 6 0 −5 | 2.2629 | 39.80 | 2 | 309.5 | 6.5 | 57.1 | 18.0 |
| 0 2 5 | 2.2628 | 39.80 | 4 | 52.0 | 0.4 | 15.1 | 2.5 |
| 5 1 −6 | 2.2607 | 39.84 | 4 | 123.7 | 2.1 | 19.5 | 4.2 |
| 6 0 1 | 2.2333 | 40.35 | 2 | 174.8 | 2.0 | 32.3 | 5.6 |
| 2 2 −5 | 2.2273 | 40.47 | 4 | 77.4 | 0.8 | 18.1 | 3.5 |
| 5 1 3 | 2.1917 | 41.15 | 4 | 119.0 | 1.8 | 21.7 | 4.9 |
| 6 0 −6 | 2.1905 | 41.18 | 2 | 471.4 | 14.0 | 63.9 | 21.2 |
| 2 0 9 | 2.1838 | 41.31 | 2 | 195.5 | 2.4 | 22.9 | 2.7 |
| 2 2 4 | 2.1812 | 41.36 | 4 | 81.4 | 0.8 | 18.5 | 3.5 |
| 5 1 −7 | 2.1603 | 41.78 | 4 | 112.5 | 1.5 | 20.8 | 4.4 |
| 1 1 9 | 2.1471 | 42.05 | 4 | 96.8 | 1.1 | 21.0 | 4.4 |
| 2 2 −6 | 2.1290 | 42.42 | 4 | 168.8 | 3.4 | 32.4 | 10.4 |
| 4 0 −10 | 2.1074 | 42.88 | 2 | 116.2 | 0.8 | 28.6 | 4.0 |
| 4 2 −1 | 2.1051 | 42.93 | 4 | 198.7 | 4.5 | 36.8 | 13.1 |
| 4 2 −2 | 2.1047 | 42.94 | 4 | 203.7 | 4.8 | 37.3 | 13.4 |
| 4 2 0 | 2.0871 | 43.32 | 4 | 117.2 | 1.5 | 21.8 | 4.5 |
| 5 1 4 | 2.0871 | 43.32 | 4 | 77.6 | 0.7 | 18.3 | 3.2 |
| 4 2 −3 | 2.0859 | 43.34 | 4 | 130.9 | 1.9 | 22.9 | 5.0 |
| 2 2 5 | 2.0800 | 43.47 | 4 | 174.8 | 3.4 | 30.5 | 8.8 |
| 5 1 −8 | 2.0546 | 44.04 | 4 | 171.4 | 3.2 | 35.8 | 11.9 |
| 4 2 1 | 2.0520 | 44.10 | 4 | 470.7 | 23.9 | 76.3 | 53.8 |
| 4 2 −4 | 2.0502 | 44.14 | 4 | 118.0 | 1.5 | 17.9 | 3.0 |
| 0 2 7 | 2.0274 | 44.66 | 4 | 119.5 | 1.5 | 26.6 | 6.4 |
| 2 2 −7 | 2.0258 | 44.70 | 4 | 528.5 | 29.3 | 82.0 | 60.7 |
| 4 2 2 | 2.0024 | 45.25 | 4 | 199.8 | 4.1 | 26.5 | 6.2 |
| 5 1 5 | 1.9804 | 45.78 | 4 | 423.3 | 17.8 | 64.4 | 35.9 |
| 2 2 6 | 1.9760 | 45.89 | 4 | 192.3 | 3.6 | 27.9 | 6.7 |
| 1 1 10 | 1.9749 | 45.91 | 4 | 130.2 | 1.7 | 26.6 | 6.1 |
| 4 0 8 | 1.9627 | 46.22 | 2 | 126.5 | 0.8 | 31.5 | 4.2 |
| 4 0 −11 | 1.9564 | 46.37 | 2 | 110.2 | 0.6 | 23.6 | 2.4 |
| 5 1 −9 | 1.9481 | 46.58 | 4 | 275.9 | 7.3 | 42.6 | 15.2 |
| 1 1 −11 | 1.9340 | 46.94 | 4 | 409.4 | 15.7 | 64.3 | 34.3 |
| 0 2 8 | 1.9128 | 47.49 | 4 | 217.9 | 4.3 | 37.3 | 11.3 |
| 7 1 −2 | 1.8840 | 48.27 | 4 | 406.8 | 14.6 | 52.6 | 21.9 |
| 5 1 6 | 1.8753 | 48.51 | 4 | 120.1 | 1.3 | 20.5 | 3.3 |
| 7 1 −4 | 1.8731 | 48.57 | 4 | 104.3 | 0.9 | 26.3 | 5.4 |
| 2 2 7 | 1.8730 | 48.57 | 4 | 175.7 | 2.7 | 20.6 | 3.3 |
| 5 1 −10 | 1.8439 | 49.39 | 4 | 262.3 | 5.7 | 34.4 | 9.0 |
| 7 1 0 | 1.8430 | 49.41 | 4 | 124.9 | 1.3 | 30.0 | 6.8 |
| 4 0 9 | 1.8272 | 49.87 | 2 | 244.9 | 2.5 | 44.5 | 7.4 |
| 1 1 11 | 1.8261 | 49.90 | 4 | 196.3 | 3.1 | 35.1 | 9.2 |
| 4 0 −12 | 1.8216 | 50.03 | 2 | 142.3 | 0.8 | 25.4 | 2.4 |
| 3 1 −12 | 1.7718 | 51.54 | 4 | 117.0 | 1.0 | 19.7 | 2.7 |
| 8 0 −1 | 1.7480 | 52.29 | 2 | 149.1 | 0.8 | 31.2 | 3.4 |
| 8 0 −5 | 1.7461 | 52.35 | 2 | 166.2 | 1.0 | 41.9 | 6.1 |
| 5 1 −11 | 1.7441 | 52.42 | 4 | 88.9 | 0.6 | 18.5 | 2.4 |
| 1 3 1 | 1.7261 | 53.01 | 4 | 74.7 | 0.4 | 19.8 | 2.7 |
| 8 0 0 | 1.7223 | 53.13 | 2 | 130.3 | 0.6 | 25.3 | 2.2 |
| 1 3 −2 | 1.7221 | 53.14 | 4 | 113.0 | 0.9 | 28.4 | 5.4 |
| 7 1 −8 | 1.7159 | 53.35 | 4 | 92.3 | 0.6 | 23.1 | 3.6 |
| 1 3 2 | 1.7072 | 53.64 | 4 | 114.0 | 0.9 | 28.6 | 5.4 |
| 4 0 −13 | 1.7014 | 53.84 | 2 | 263.2 | 2.4 | 43.5 | 6.2 |
| 1 3 −3 | 1.7007 | 53.86 | 4 | 99.0 | 0.7 | 23.9 | 3.8 |
| 6 2 −6 | 1.6814 | 54.53 | 4 | 260.2 | 4.5 | 24.7 | 4.0 |
| 1 3 3 | 1.6793 | 54.61 | 4 | 118.9 | 0.9 | 25.5 | 4.2 |
| 1 3 −4 | 1.6707 | 54.91 | 4 | 129.7 | 1.1 | 22.4 | 3.2 |
| 1 1 −13 | 1.6657 | 55.09 | 4 | 91.7 | 0.5 | 26.4 | 4.4 |
| 6 2 2 | 1.6652 | 55.11 | 4 | 167.2 | 1.8 | 28.3 | 5.1 |
| 5 1 −12 | 1.6499 | 55.66 | 4 | 106.8 | 0.7 | 18.4 | 2.1 |
| 7 1 4 | 1.6489 | 55.70 | 4 | 96.8 | 0.6 | 27.7 | 4.8 |
| 8 0 2 | 1.6468 | 55.78 | 2 | 373.5 | 4.4 | 67.3 | 14.1 |
| 1 3 4 | 1.6438 | 55.89 | 4 | 329.6 | 6.8 | 48.5 | 14.6 |
| 2 0 −14 | 1.6402 | 56.02 | 2 | 198.9 | 1.2 | 47.7 | 7.0 |
| 3 3 −2 | 1.6364 | 56.16 | 4 | 157.8 | 1.6 | 27.3 | 4.6 |
| 1 3 −5 | 1.6335 | 56.27 | 4 | 116.0 | 0.8 | 24.8 | 3.8 |
| 3 3 −3 | 1.6243 | 56.62 | 4 | 270.7 | 4.5 | 31.4 | 6.0 |
| 3 3 −4 | 1.6042 | 57.39 | 4 | 93.7 | 0.5 | 23.1 | 3.2 |
| 1 3 5 | 1.6022 | 57.47 | 4 | 110.5 | 0.7 | 18.8 | 2.1 |
| 8 0 3 | 1.6001 | 57.56 | 2 | 235.9 | 1.6 | 39.6 | 4.7 |
| 7 1 −10 | 1.5993 | 57.59 | 4 | 106.2 | 0.7 | 22.2 | 2.9 |
| 4 0 11 | 1.5985 | 57.62 | 2 | 131.8 | 0.5 | 28.2 | 2.4 |
| 4 0 −14 | 1.5941 | 57.79 | 2 | 375.4 | 4.1 | 71.3 | 15.0 |
| 1 1 13 | 1.5834 | 58.22 | 4 | 83.6 | 0.4 | 24.8 | 3.6 |
| 3 3 −5 | 1.5769 | 58.48 | 4 | 115.7 | 0.8 | 25.3 | 3.7 |
| 3 3 3 | 1.5702 | 58.76 | 4 | 119.2 | 0.8 | 25.3 | 3.7 |
| 7 1 −11 | 1.5382 | 60.10 | 4 | 90.2 | 0.4 | 19.5 | 2.1 |
| 3 1 12 | 1.5340 | 60.29 | 4 | 274.0 | 4.0 | 41.4 | 9.5 |
| 8 2 −5 | 1.4536 | 64.00 | 4 | 68.3 | 0.2 | 21.3 | 2.3 |
| 0 2 13 | 1.4384 | 64.76 | 4 | 155.0 | 1.1 | 23.8 | 2.8 |
| 8 2 −6 | 1.4382 | 64.77 | 4 | 112.3 | 0.6 | 23.2 | 2.7 |
| 9 1 −8 | 1.4366 | 64.85 | 4 | 140.5 | 0.9 | 25.8 | 3.3 |
| 9 1 −9 | 1.4068 | 66.40 | 4 | 305.0 | 4.0 | 43.6 | 9.1 |
| 8 2 2 | 1.3948 | 67.05 | 4 | 206.9 | 1.8 | 29.5 | 4.1 |
| 9 1 3 | 1.3856 | 67.55 | 4 | 169.4 | 1.2 | 25.9 | 3.1 |
| 5 3 −8 | 1.3769 | 68.04 | 4 | 108.3 | 0.5 | 26.3 | 3.2 |
| 9 1 −10 | 1.3737 | 68.22 | 4 | 133.5 | 0.7 | 30.0 | 4.2 |
| 0 2 14 | 1.3642 | 68.76 | 4 | 213.6 | 1.8 | 38.2 | 6.7 |
| 3 1 14 | 1.3635 | 68.79 | 4 | 93.6 | 0.3 | 26.5 | 3.2 |
| 4 2 −14 | 1.3623 | 68.87 | 4 | 179.0 | 1.3 | 23.2 | 2.5 |
| 5 3 5 | 1.3539 | 69.35 | 4 | 283.6 | 3.2 | 49.0 | 10.9 |
| 9 1 4 | 1.3506 | 69.55 | 4 | 151.3 | 0.9 | 26.4 | 3.2 |
| 5 3 −9 | 1.3434 | 69.97 | 4 | 163.9 | 1.0 | 26.1 | 3.1 |

### Limits

As a test, six supercells were drawn from the harmonic phonons' own distribution of displacements, with zero-point motion. This is the rms force that the harmonic constants miss in them, as a share of the whole, at the first of 100, 300 and 600 K where it passes 40%. A large share need not shift an element's mean frequency much.

| T (K) | All atoms of S7 | H | Zn | I |
| --- | --- | --- | --- | --- |
| 300 | 36% | 40% | 40% | 28% |
| 600 | 42% | 47% | 46% | 38% |

Texture, absorption, anomalous scattering and diffuse scattering are left out. With the force constants interpolated between the supercell's own wave vectors, S7 has imaginary modes down to 0.04i THz, which are left out of any sum that meets them. They may be artefacts of that interpolation. In S7 42% of the rms force at 600 K isn't harmonic, so its values at that temperature and above are rough. For Zn in S7 40% of the rms force isn't harmonic at 300 K, so that element's motion is rough from there. No separate long-range electric term is added to the phonons, so the splitting of longitudinal from transverse optical modes is missing at Γ and rough near it. Ordinary hydrogen gives neutrons a large incoherent background, and the deuteride's strengths would differ.

## Local structure and the atoms' vibrations of polymorph S7

The phonons here are calculated in the learned interatomic potential that was used for the structure search.

Total scattering and X-ray absorption fine structure see distances between atoms, blurred by vibration. Neighbours tend to move together, so the blur is less than their separate motions would give. For two atoms joined by the unit vector d, the mean square relative displacement is σ² = d·U₁·d + d·U₂·d − 2⟨(d·u₁)(d·u₂)⟩, where U is an atom's own mean square displacement and the last term is summed over all the phonons with their phases.

### Polymorph S7

The phonons are the learned potential's, from a supercell of 240 atoms and a mesh of 16×12×4 wave vectors. Distances are those of its static structure, with no thermal expansion.

#### Near contacts

Each row is a set of contacts that symmetry makes equal, in the first shell of its two elements. Two elements are listed if their shortest distance is within 1.25 times the larger of their nearest-neighbour distances. A shell ends at the widest gap in their distances that begins within 1.35 times the shortest. σ² is in Å². The last column is the share of the two atoms' separate motion at 300 K that their moving together removes.

| Pair | Length (Å) | In the primitive cell | σ² at 20 K | σ² at 100 K | σ² at 200 K | σ² at 300 K | σ² at 450 K | σ² at 600 K | Correlation |
| --- | --- | --- | --- | --- | --- | --- | --- | --- | --- |
| Zn–H | 1.661 | 2 | 0.0113 | 0.0114 | 0.0116 | 0.0118 | 0.0125 | 0.0134 | 80% |
| Zn–H | 1.665 | 2 | 0.0114 | 0.0115 | 0.0117 | 0.0120 | 0.0127 | 0.0136 | 81% |
| Zn–I | 2.610 | 2 | 0.0023 | 0.0027 | 0.0042 | 0.0059 | 0.0086 | 0.0114 | 89% |
| Zn–I | 2.610 | 2 | 0.0022 | 0.0027 | 0.0042 | 0.0059 | 0.0085 | 0.0113 | 89% |
| Zn–I | 2.611 | 2 | 0.0022 | 0.0027 | 0.0041 | 0.0058 | 0.0085 | 0.0112 | 89% |
| Zn–I | 2.612 | 2 | 0.0022 | 0.0027 | 0.0042 | 0.0059 | 0.0086 | 0.0113 | 89% |
| Zn–I | 2.616 | 2 | 0.0023 | 0.0028 | 0.0043 | 0.0061 | 0.0089 | 0.0117 | 88% |
| Zn–I | 2.619 | 2 | 0.0023 | 0.0028 | 0.0043 | 0.0061 | 0.0089 | 0.0117 | 88% |
| Zn–I | 2.628 | 2 | 0.0023 | 0.0029 | 0.0045 | 0.0064 | 0.0093 | 0.0123 | 88% |
| Zn–I | 2.630 | 2 | 0.0023 | 0.0029 | 0.0045 | 0.0064 | 0.0094 | 0.0124 | 88% |
| Zn–I | 2.631 | 2 | 0.0023 | 0.0029 | 0.0046 | 0.0065 | 0.0095 | 0.0126 | 88% |
| Zn–I | 2.631 | 2 | 0.0023 | 0.0029 | 0.0046 | 0.0065 | 0.0095 | 0.0125 | 88% |
| Zn–I | 2.634 | 2 | 0.0024 | 0.0029 | 0.0046 | 0.0066 | 0.0096 | 0.0127 | 88% |
| Zn–I | 2.636 | 2 | 0.0024 | 0.0030 | 0.0047 | 0.0066 | 0.0097 | 0.0128 | 88% |
| Zn–I | 2.638 | 2 | 0.0024 | 0.0030 | 0.0047 | 0.0067 | 0.0098 | 0.0130 | 87% |
| Zn–I | 2.639 | 2 | 0.0024 | 0.0030 | 0.0047 | 0.0067 | 0.0098 | 0.0130 | 88% |

Where a shell is narrow, a measurement sees its thermal σ² and the static variance of its lengths added together. By kind, and split at any gap of over 0.2 Å, these are:

| Pair | Contacts in the primitive cell | Mean length (Å) | Static variance (Å²) | Thermal σ² at 20 K (Å²) | At 300 K | Range of lengths (Å) | Range of σ² at 300 K |
| --- | --- | --- | --- | --- | --- | --- | --- |
| Zn–H | 4 | 1.663 | 0.0000 | 0.0113 | 0.0119 | 1.661 to 1.665 | 0.0118 to 0.0120 |
| Zn–I | 28 | 2.625 | 0.0001 | 0.0023 | 0.0063 | 2.610 to 2.639 | 0.0058 to 0.0067 |

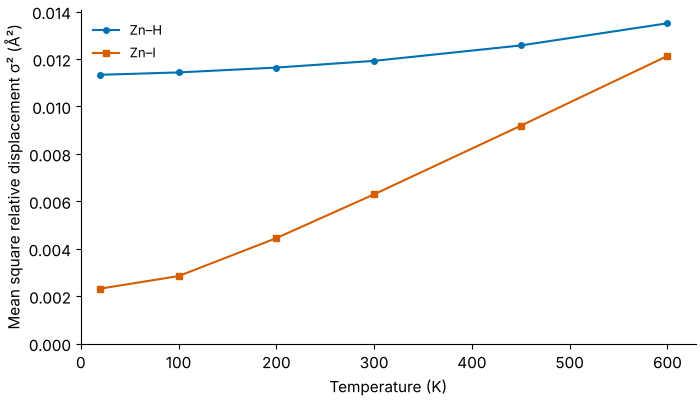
The mean σ² of each kind of near contact in S7. A stiff bond has a small value that rises slowly.

#### Pair distribution

Every pair within 13.5 Å adds a Gaussian of variance σ² at its distance. With ρᵢⱼ(r) the pairs of two elements per Å and per atom, each counted from both of its atoms, ρ the atoms per Å³ and w an element's weight, G(r) = Σ wᵢ·wⱼ·ρᵢⱼ(r)/(⟨w⟩²·r) − 4πr·ρ. Here ρ = 1/33.315. For X-rays w is taken as the atomic number, and for neutrons it is the natural element's scattering length in pymatgen's table. That length is negative for H, whose pairs with the other elements give negative peaks. At 300 K, in 1/Å²:

| r (Å) | X-rays | neutrons |
| --- | --- | --- |
| 1.20 | −0.45 | −0.45 |
| 1.30 | −0.49 | −0.49 |
| 1.40 | −0.53 | −0.57 |
| 1.50 | −0.56 | −0.83 |
| 1.60 | −0.59 | −1.23 |
| 1.70 | −0.63 | −1.30 |
| 1.80 | −0.67 | −0.98 |
| 1.90 | −0.72 | −0.78 |
| 2.00 | −0.75 | −0.76 |
| 2.10 | −0.79 | −0.79 |
| 2.20 | −0.83 | −0.83 |
| 2.30 | −0.87 | −0.87 |
| 2.40 | −0.82 | −0.78 |
| 2.50 | 0.37 | 0.97 |
| 2.60 | 3.07 | 4.93 |
| 2.70 | 1.58 | 2.77 |
| 2.80 | −0.69 | −0.51 |
| 2.90 | −1.04 | −0.97 |
| 3.00 | −1.04 | −0.91 |
| 3.10 | −1.07 | −0.95 |
| 3.20 | −1.12 | −1.14 |
| 3.30 | −1.15 | −1.32 |
| 3.40 | −1.17 | −1.53 |
| 3.50 | −1.20 | −1.73 |
| 3.60 | −1.16 | −1.72 |
| 3.70 | −0.93 | −1.37 |
| 3.80 | −0.39 | −0.65 |
| 3.90 | 0.59 | 0.39 |
| 4.00 | 1.88 | 1.57 |
| 4.10 | 2.91 | 2.36 |
| 4.20 | 3.20 | 2.49 |
| 4.30 | 2.73 | 2.07 |
| 4.40 | 1.90 | 1.45 |
| 4.50 | 1.11 | 0.88 |
| 4.60 | 0.41 | 0.36 |
| 4.70 | −0.18 | −0.12 |
| 4.80 | −0.50 | −0.34 |
| 4.90 | −0.46 | −0.15 |
| 5.00 | −0.17 | 0.32 |
| 5.10 | 0.12 | 0.76 |
| 5.20 | 0.18 | 0.86 |
| 5.30 | −0.05 | 0.51 |
| 5.40 | −0.50 | −0.17 |
| 5.50 | −1.01 | −0.89 |
| 5.60 | −1.42 | −1.43 |
| 5.70 | −1.67 | −1.71 |
| 5.80 | −1.76 | −1.77 |
| 5.90 | −1.70 | −1.67 |
| 6.00 | −1.49 | −1.41 |
| 6.10 | −1.09 | −0.99 |
| 6.20 | −0.52 | −0.45 |
| 6.30 | 0.12 | 0.13 |
| 6.40 | 0.65 | 0.54 |
| 6.50 | 0.88 | 0.66 |
| 6.60 | 0.86 | 0.57 |
| 6.70 | 0.71 | 0.47 |
| 6.80 | 0.54 | 0.44 |
| 6.90 | 0.36 | 0.44 |
| 7.00 | 0.19 | 0.41 |
| 7.10 | 0.10 | 0.35 |
| 7.20 | 0.18 | 0.35 |
| 7.30 | 0.36 | 0.41 |
| 7.40 | 0.48 | 0.42 |
| 7.50 | 0.40 | 0.25 |
| 7.60 | 0.11 | −0.11 |
| 7.70 | −0.24 | −0.49 |
| 7.80 | −0.46 | −0.70 |
| 7.90 | −0.37 | −0.56 |
| 8.00 | 0.10 | −0.01 |

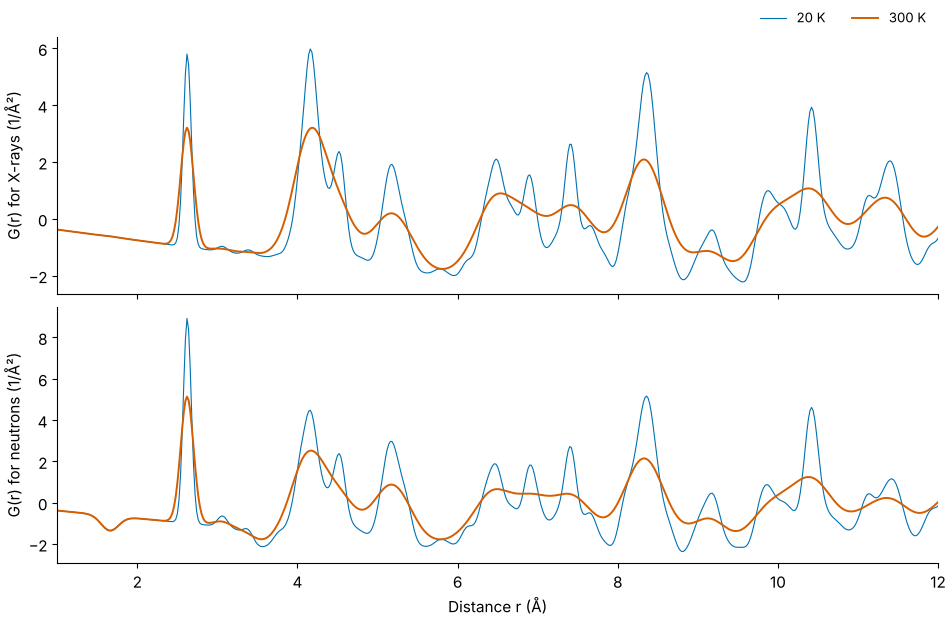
The reduced pair distribution function of S7 at 20 and 300 K, weighted for X-rays and for neutrons. The peaks' widths come from harmonic vibration alone, with no instrument's blur.

#### Kinetic energies and isotopes

An atom's kinetic energy K is half of its share of every mode's energy, and its mean force constant is its mass times its mean square angular frequency. K exceeds the classical 3kT/2 by an amount that, when hot, goes as the force constant over the mass, so among one element's sites the stiffest draws the heavy isotopes most. Modes too soft to count elsewhere are given their classical energy here. For a nominal isotope one unit heavier than the element's mean mass m, whether or not it has one, ln β = (K/kT − 3/2)/(m + 1), to first order in the mass. For the first site below at 300 K that is (100.215/25.852 − 1.5)/(1.01 + 1) = 1183.51×10⁻³. Between two phases at equilibrium the difference of their 1000 ln β is the vibrational part of the fractionation, per thousand. In the heaviest elements the nucleus's size matters more.

| Element | Atoms | Nearest neighbour (Å) | K at 20 K (meV) | K at 300 K | K at 600 K | Force constant (N/m) | 1000 ln β at 300 K | At 600 K |
| --- | --- | --- | --- | --- | --- | --- | --- | --- |
| H | 2 | 1.661 | 95.849 | 100.215 | 119.061 | 80 | 1183.51 | 399.77 |
| Zn | 2 | 1.665 | 12.698 | 40.581 | 78.508 | 102 | 1.05 | 0.28 |
| Zn | 2 | 2.610 | 13.142 | 40.519 | 78.435 | 91 | 1.01 | 0.26 |
| Zn | 2 | 1.661 | 12.627 | 40.563 | 78.500 | 101 | 1.04 | 0.28 |
| Zn | 2 | 2.612 | 13.050 | 40.491 | 78.421 | 90 | 1.00 | 0.25 |
| I | 2 | 2.610 | 7.943 | 39.490 | 77.914 | 72 | 0.22 | 0.05 |
| I | 2 | 2.628 | 7.596 | 39.430 | 77.885 | 66 | 0.20 | 0.05 |
| I | 2 | 2.610 | 7.946 | 39.494 | 77.917 | 73 | 0.22 | 0.05 |
| I | 2 | 2.631 | 7.945 | 39.469 | 77.904 | 70 | 0.21 | 0.05 |
| I | 2 | 2.616 | 7.890 | 39.471 | 77.905 | 71 | 0.21 | 0.05 |
| I | 2 | 2.619 | 7.890 | 39.464 | 77.902 | 70 | 0.21 | 0.05 |
| I | 2 | 2.630 | 7.966 | 39.475 | 77.907 | 71 | 0.21 | 0.05 |

### Limits

As a test, six supercells were drawn from the harmonic phonons' own distribution of displacements, with zero-point motion. This is the rms force that the harmonic constants miss in them, as a share of the whole, at the first of 100, 300 and 600 K where it passes 40%. A large share need not shift an element's mean frequency much.

| T (K) | All atoms of S7 | H | Zn | I |
| --- | --- | --- | --- | --- |
| 300 | 36% | 40% | 40% | 28% |
| 600 | 42% | 47% | 46% | 38% |

The motion is harmonic, so the peaks are symmetric. These values have no error bar of their own. With the force constants interpolated between the supercell's own wave vectors, S7 has imaginary modes down to 0.04i THz, which are left out of any sum that meets them. They may be artefacts of that interpolation. In S7 42% of the rms force at 600 K isn't harmonic, so its values at that temperature and above are rough. For Zn in S7 40% of the rms force isn't harmonic at 300 K, so that element's motion is rough from there. No separate long-range electric term is added to the phonons, so the splitting of longitudinal from transverse optical modes is missing at Γ and rough near it. Hydrogen's ln β is rough, since it is first order in a mass that doubles.

## Optical properties of Zn4HI7 in polymorph S7

It is one ordered structure, in space group C2.

#### Set-up

The cell has 24 atoms, and these vectors in Å, which fix the axes x, y and z and all fractional coordinates: a₁ = (0.0000, -5.1917, 0.0000); a₂ = (-7.0103, 2.5959, -0.0123); a₃ = (-1.7987, 2.5959, -22.2890). The ground state is that of r²SCAN+rVV10 in VASP, at 600 eV on a 5×4×1 mesh, with 196 valence electrons.

```
       N       E                     dE             d eps       ncg     rms          rms(c)
DAV:   1    -0.429250047121E+03   -0.42925E+03   -0.49955E+00  3860   0.160E+01    0.448E+00
DAV:   2    -0.429181115224E+03    0.68932E-01   -0.64601E-01  4370   0.157E+01    0.276E+00
DAV:   3    -0.429184434907E+03   -0.33197E-02   -0.16389E-01  4130   0.111E+01    0.967E-01
DAV:   4    -0.429183276681E+03    0.11582E-02   -0.42965E-02  3930   0.822E+00    0.206E-01
DAV:   5    -0.429184067711E+03   -0.79103E-03   -0.12282E-02  4150   0.206E+00    0.251E-01
DAV:   6    -0.429184320897E+03   -0.25319E-03   -0.29075E-03  3760   0.675E-01    0.235E-01
DAV:   7    -0.429184272551E+03    0.48346E-04   -0.44032E-04  3540   0.929E-01    0.142E-01
DAV:   8    -0.429184298676E+03   -0.26125E-04   -0.57962E-04  4190   0.302E-01    0.522E-02
DAV:   9    -0.429184261090E+03    0.37586E-04   -0.25570E-04  3620   0.670E-01    0.414E-02
DAV:  10    -0.429184271792E+03   -0.10702E-04   -0.48080E-05  2720   0.158E-01    0.226E-02
DAV:  11    -0.429184292198E+03   -0.20406E-04   -0.22231E-05  2280   0.888E-02    0.774E-03
DAV:  12    -0.429184302144E+03   -0.99465E-05   -0.30093E-05  2260   0.115E-01    0.434E-03
DAV:  13    -0.429184299284E+03    0.28607E-05   -0.45036E-06  1650   0.554E-02
   1 F= -.42918430E+03 E0= -.42918430E+03  d E =-.286678E-20
```

Its density was then held while many empty bands were found on other meshes. ε₂ is the sum of the squared dipoles of all the vertical transitions at each energy, integrated by tetrahedra, and ε₁ follows from it by the Kramers–Kronig relation. This treats electrons and holes as independent, so it has no excitons, no local fields and no transitions that need a phonon. These are the optical run's main settings.

```
ENCUT = 600
NBANDS = 329
ISMEAR = -5
SIGMA = 0.03
METAGGA = R2SCAN
LUSE_VDW = True
BPARAM = 11.95
CPARAM = 0.0093
ICHARG = 11
LOPTICS = True
OMEGAMAX = 120
NEDOS = 12001
CSHIFT = 1e-06
```

#### Convergence

On the 4×3×2 mesh VASP's real part begins with the static tensor:

```
  frequency dependent      REAL DIELECTRIC FUNCTION (independent particle, no local field effects) density-density
     E(ev)        X           Y           Z          XY          YZ          ZX
    0.000000    4.531019    4.299808    4.651781    0.000000   -0.000000   -0.052717
```

On the 6×4×2 mesh VASP's real part begins with the static tensor:

```
  frequency dependent      REAL DIELECTRIC FUNCTION (independent particle, no local field effects) density-density
     E(ev)        X           Y           Z          XY          YZ          ZX
    0.000000    4.523310    4.300870    4.652049    0.000000   -0.000000   -0.051813
```

| Mesh | Distinct points | Bands | Complete to (eV) | Least direct gap (eV) | ε₁(0) along x | Along y | Along z | Mean |
| --- | --- | --- | --- | --- | --- | --- | --- | --- |
| 4×3×2 | 14 | 360 | 25.57 | 3.518 | 4.531 | 4.300 | 4.652 | 4.494 |
| 6×4×2 | 25 | 360 | 25.57 | 3.500 | 4.523 | 4.301 | 4.652 | 4.492 |

A run is complete up to its top band's lowest level, measured from the valence top. VASP rounds the number of bands up to suit its processors, so two meshes can have unlike numbers. The finer mesh is the one used from here on. As a check, the static limit was also summed directly from the dipoles at the mesh's points, as ε = 1 + (8π e²/V) Σ w r²/ΔE, where r² is the squared dipole as a mean over x, y and z, with e² = 14.400 eV Å, V = 811.11 Å³ and w each point's weight with its spins. That gives 4.494, against 4.492 from VASP. Up to 23 eV, where both runs are complete, this sum is 4.480 on the coarser mesh and 4.477 on the finer. The table shows how this sum and the oscillator strengths build up with the transitions' energy.

| Up to (eV) | ε₁(0) so far | Electrons' worth of strength |
| --- | --- | --- |
| 4 | 1.065 | 0.56 |
| 5 | 1.603 | 7.17 |
| 6 | 2.181 | 17.41 |
| 7 | 2.863 | 34.51 |
| 8 | 3.433 | 53.21 |
| 9 | 3.809 | 69.04 |
| 10 | 4.013 | 79.78 |
| 11 | 4.156 | 89.04 |
| 12 | 4.250 | 96.29 |
| 14 | 4.354 | 106.42 |
| 16 | 4.407 | 113.38 |
| 18 | 4.439 | 118.80 |
| 20 | 4.459 | 123.04 |
| 22 | 4.472 | 126.35 |
| 24 | 4.480 | 128.97 |
| 26 | 4.486 | 131.18 |
| 28 | 4.490 | 132.71 |
| 30 | 4.492 | 133.73 |
| all | 4.494 | 134.83 |

A complete set of bands would give about the cell's 196 electrons, so 61 are missing, all in transitions above 25.57 eV. One electron's strength at the energy ΔE adds (4π e² ħ²/mV)/ΔE² = 1.70 eV²/ΔE² to the static permittivity. So the permittivity here is too low, by at most 61 × 1.70/25.57² = 0.16, and by less as far as those transitions lie higher.

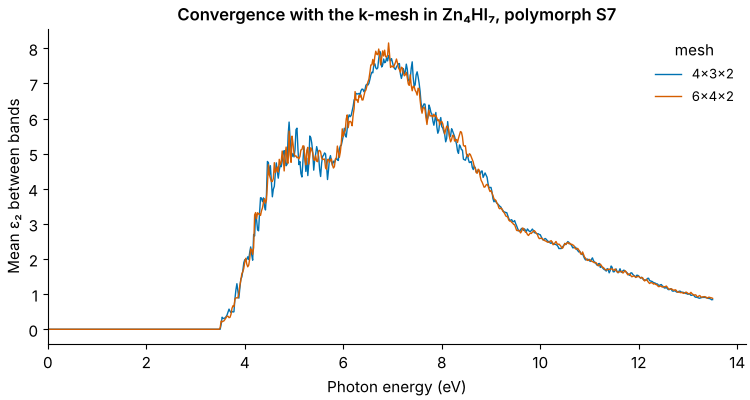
The mean ε₂ of transitions between bands on each k-mesh, as calculated, with no shift and no further smoothing.

#### The gap

The band edges were sought on the finer mesh and in a further run at the held density, at Γ and at the band edges' own points. These are VASP's levels in eV round the gap, where the edges and the least direct gap lie.

```
 k-point     2 :       0.0000    0.0000   -0.5000
  band No.  band energies     occupation
     97       1.4121      2.00000
     98       1.4596      2.00000
     99       4.9845      0.00000
    100       5.1051      0.00000
 k-point     3 :       0.0000    0.5000    0.0000
  band No.  band energies     occupation
     97       1.0368      2.00000
     98       1.1254      2.00000
     99       4.8387      0.00000
    100       4.9752      0.00000
 k-point     1 :       0.1667    0.0000    0.0000
  band No.  band energies     occupation
     97       1.3108      2.00000
     98       1.4171      2.00000
     99       4.9172      0.00000
    100       5.1522      0.00000
```

So r²SCAN+rVV10 has the valence top at (0, 0, -0.5) and the conduction bottom at (0, 0.5, 0), and its gap is 4.8387 − 1.4596 = 3.379 eV. The least direct gap is 3.500 eV, at (0.167, 0, 0).

A semilocal functional tends to make gaps too narrow, so the levels were calculated again in the hybrid HSE06. A gap needs fewer k-points than a spectrum does. It was run at 500 eV on a 3×2×1 mesh, with the band edges' own points added at no weight where the mesh lacks them. r²SCAN was run first with the same settings and no rVV10, to give the starting orbitals and a gap to compare with.

```
 k-point     5 :       0.0000    0.0000   -0.5000
  band No.  band energies     occupation
     97       1.4150      2.00000
     98       1.4628      2.00000
     99       5.0207      0.00000
    100       5.1266      0.00000
 k-point     3 :       0.0000    0.5000    0.0000
  band No.  band energies     occupation
     97       1.0416      2.00000
     98       1.1312      2.00000
     99       4.8720      0.00000
    100       5.0006      0.00000
```

Its gap is 4.8720 − 1.4628 = 3.409 eV, and its least direct gap among these few points 3.558 eV. The hybrid then took these settings and cycles.

```
ENCUT = 500
NBANDS = 120
GGA = PE
LHFCALC = True
HFSCREEN = 0.20787
PRECFOCK = Fast
```

```
       N       E                     dE             d eps       ncg     rms          rms(c)
DAV:   1    -0.608709595183E+02   -0.60871E+02   -0.29233E+00  2100   0.339E+01    0.111E+00
DAV:   2    -0.609461087818E+02   -0.75149E-01   -0.79413E-01  1980   0.452E+00    0.948E-01
DAV:   3    -0.609400169054E+02    0.60919E-02   -0.54883E-02  2208   0.245E+00    0.643E-01
DAV:   4    -0.609377583536E+02    0.22586E-02   -0.96154E-03  1668   0.117E+00    0.442E-01
DAV:   5    -0.609371052168E+02    0.65314E-03   -0.32712E-03  1164   0.389E-01    0.310E-01
DAV:   6    -0.609368427760E+02    0.26244E-03   -0.69142E-04   864   0.142E-01    0.228E-01
DAV:   7    -0.609367220062E+02    0.12077E-03   -0.46709E-04   780   0.181E-01
   1 F= -.60936722E+02 E0= -.60936722E+02  d E =-.540647E-18
```

These are its levels at every point that was run.

```
 k-point     1 :       0.0000    0.0000    0.0000
  band No.  band energies     occupation
     97       1.0412      2.00000
     98       1.0712      2.00000
     99       5.3782      0.00000
    100       5.4274      0.00000
 k-point     2 :       0.3333    0.0000    0.0000
  band No.  band energies     occupation
     97       0.8294      2.00000
     98       1.0115      2.00000
     99       5.2940      0.00000
    100       5.4701      0.00000
 k-point     3 :       0.0000    0.5000    0.0000
  band No.  band energies     occupation
     97       0.6658      2.00000
     98       0.7291      2.00000
     99       5.1698      0.00000
    100       5.3182      0.00000
 k-point     4 :       0.3333    0.5000    0.0000
  band No.  band energies     occupation
     97       0.7839      2.00000
     98       0.9884      2.00000
     99       5.3651      0.00000
    100       5.4420      0.00000
 k-point     5 :       0.0000    0.0000   -0.5000
  band No.  band energies     occupation
     97       1.0400      2.00000
     98       1.0757      2.00000
     99       5.2320      0.00000
    100       5.4257      0.00000
```

The valence top lies at (0, 0, -0.5) and the conduction bottom at (0, 0.5, 0), so the gap is 5.1698 − 1.0757 = 4.094 eV. Among these points the least direct gap is 4.156 eV, at (0, 0, -0.5). At the same settings the hybrid thus changes the gap by +0.685 eV. Those settings, with no rVV10, a lower cutoff and fewer points, take the gap from r²SCAN+rVV10's 3.379 to 3.409 eV, which no error bar here covers. Against the gap of the spectrum's own bands, HSE06's lies 4.0941 − 3.3791 = 0.7150 eV higher. Moving all their empty levels up by that puts their least direct gap at 3.500 + 0.715 = 4.22 eV.

For an error bar both were run again on a 2×2×1 mesh. First r²SCAN, then HSE06:

```
 k-point     5 :       0.0000    0.0000   -0.5000
  band No.  band energies     occupation
     97       1.4166      2.00000
     98       1.4650      2.00000
     99       5.0207      0.00000
    100       5.1252      0.00000
 k-point     3 :       0.0000    0.5000    0.0000
  band No.  band energies     occupation
     97       1.0430      2.00000
     98       1.1333      2.00000
     99       4.8723      0.00000
    100       4.9993      0.00000
```

```
 k-point     5 :       0.0000    0.0000   -0.5000
  band No.  band energies     occupation
     97       1.0376      2.00000
     98       1.0705      2.00000
     99       5.2343      0.00000
    100       5.4266      0.00000
 k-point     3 :       0.0000    0.5000    0.0000
  band No.  band energies     occupation
     97       0.6654      2.00000
     98       0.7253      2.00000
     99       5.1713      0.00000
    100       5.3188      0.00000
```

Here the gaps are 4.8723 − 1.4650 = 3.407 eV and 5.1713 − 1.0705 = 4.101 eV, so the hybrid's change is +0.693 eV. HSE06's gaps on the two meshes differ by |4.0941 − 4.1008| = 0.0067 eV.

Heavy atoms' orbitals make up part of the band edges, so r²SCAN was also run with spinors and spin–orbit coupling, self-consistently on a 3×2×1 mesh with the band edges' own points added. Without the coupling it gave edges that are already printed above. These are the edges with it, where each level holds one electron.

```
 k-point     7 :       0.0000    0.0000   -0.5000
  band No.  band energies     occupation
    193       1.5918      1.00000
    194       1.5918      1.00000
    195       1.7463      1.00000
    196       1.7463      1.00000
    197       5.0190      0.00000
    198       5.0190      0.00000
    199       5.1270      0.00000
    200       5.1270      0.00000
 k-point     4 :       0.0000    0.5000    0.0000
  band No.  band energies     occupation
    193       1.2381      1.00000
    194       1.2381      1.00000
    195       1.3849      1.00000
    196       1.3849      1.00000
    197       4.8674      0.00000
    198       4.8674      0.00000
    199       5.0095      0.00000
    200       5.0095      0.00000
```

The gap goes from 4.8720 − 1.4628 = 3.409 eV to 4.8674 − 1.7463 = 3.121 eV, a change of -0.288 eV. Added to HSE06's gap, that gives 3.81 eV. The spectrum below leaves the coupling out.

#### Which transitions are allowed

A transition's oscillator strength along an axis is f = ΔE |r|² / (ħ²/2m), with r the dipole between its two states, read from VASP's file WAVEDER. It is added up over degenerate levels, for one spin. ħ²/2m is 3.810 eV Å². Here and below, physical constants are CODATA's. V1 is the highest filled band and C1 the lowest empty one. Here a transition counts as allowed if f reaches 0.05 along some axis, as forbidden if it stays under 0.001, and as weak in between. These are the lowest at the points of the further run, among those from at most the 11 highest filled bands to at most the 7 lowest empty ones, with r²SCAN+rVV10's own energies.

At (0.167, 0, 0):

| ΔE (eV) | From | To | r² along x, y, z (Å²) | f along x | f along y | f along z | Kind |
| --- | --- | --- | --- | --- | --- | --- | --- |
| 3.500 | V1 (I p 93%) | C1 (Zn s 56%, I p 24% and I s 10%) | 0.0850, 0.1462, 0.0220 | 0.0781 | 0.1343 | 0.0202 | allowed |
| 3.606 | V2 (I p 93%) | C1 (Zn s 56%, I p 24% and I s 10%) | 0.0035, 0.0423, 0.0058 | 0.0033 | 0.0400 | 0.0055 | weak |
| 3.731 | V3 (I p 92%) | C1 (Zn s 56%, I p 24% and I s 10%) | 0.1741, 0.0019, 0.1403 | 0.1705 | 0.0019 | 0.1374 | allowed |
| 3.735 | V1 (I p 93%) | C2 (Zn s 55% and I p 29%) | 0.0068, 0.0126, 0.0887 | 0.0067 | 0.0123 | 0.0870 | allowed |
| 3.824 | V4 (I p 92%) | C1 (Zn s 56%, I p 24% and I s 10%) | 0.0199, 0.0155, 0.1105 | 0.0200 | 0.0155 | 0.1110 | allowed |
| 3.841 | V2 (I p 93%) | C2 (Zn s 55% and I p 29%) | 0.0182, 0.0949, 0.1417 | 0.0184 | 0.0957 | 0.1429 | allowed |
| 3.865 | V5 (I p 91%) | C1 (Zn s 56%, I p 24% and I s 10%) | 0.0595, 0.0440, 0.1916 | 0.0604 | 0.0447 | 0.1943 | allowed |
| 3.956 | V6 (I p 92%) | C1 (Zn s 56%, I p 24% and I s 10%) | 0.0078, 0.1626, 0.0230 | 0.0081 | 0.1688 | 0.0239 | allowed |
| 3.966 | V3 (I p 92%) | C2 (Zn s 55% and I p 29%) | 0.0353, 0.0813, 0.0077 | 0.0368 | 0.0846 | 0.0081 | allowed |
| 4.024 | V1 (I p 93%) | C3 (Zn s 50% and I p 34%) | 0.1413, 0.0968, 0.0115 | 0.1492 | 0.1023 | 0.0121 | allowed |
| 4.059 | V4 (I p 92%) | C2 (Zn s 55% and I p 29%) | 0.2273, 0.0244, 0.0315 | 0.2422 | 0.0260 | 0.0336 | allowed |
| 4.063 | V7 (I p 90%) | C1 (Zn s 56%, I p 24% and I s 10%) | 0.0768, 0.0128, 0.0037 | 0.0819 | 0.0136 | 0.0039 | allowed |

At (0, 0, -0.5):

| ΔE (eV) | From | To | r² along x, y, z (Å²) | f along x | f along y | f along z | Kind |
| --- | --- | --- | --- | --- | --- | --- | --- |
| 3.525 | V1 (I p 94%) | C1 (Zn s 51%, I p 23% and I s 16%) | 0.0000, 1.0354, 0.0000 | 0.0000 | 0.9580 | 0.0000 | allowed |
| 3.572 | V2 (I p 93%) | C1 (Zn s 51%, I p 23% and I s 16%) | 1.1324, 0.0000, 0.0083 | 1.0617 | 0.0000 | 0.0078 | allowed |
| 3.646 | V1 (I p 94%) | C2 (Zn s 55% and I p 27%) | 0.0000, 0.0000, 0.0369 | 0.0000 | 0.0000 | 0.0353 | weak |
| 3.693 | V2 (I p 93%) | C2 (Zn s 55% and I p 27%) | 0.0000, 0.0037, 0.0000 | 0.0000 | 0.0036 | 0.0000 | weak |
| 3.797 | V3 (I p 89%) | C1 (Zn s 51%, I p 23% and I s 16%) | 0.1927, 0.0000, 1.3195 | 0.1920 | 0.0000 | 1.3151 | allowed |
| 3.818 | V4 (I p 91%) | C1 (Zn s 51%, I p 23% and I s 16%) | 0.0000, 0.1372, 0.0000 | 0.0000 | 0.1375 | 0.0000 | allowed |
| 3.914 | V5 (I p 92%) | C1 (Zn s 51%, I p 23% and I s 16%) | 0.0000, 0.0995, 0.0000 | 0.0000 | 0.1022 | 0.0000 | allowed |
| 3.918 | V3 (I p 89%) | C2 (Zn s 55% and I p 27%) | 0.0000, 0.1504, 0.0000 | 0.0000 | 0.1547 | 0.0000 | allowed |
| 3.939 | V4 (I p 91%) | C2 (Zn s 55% and I p 27%) | 0.0795, 0.0000, 0.0003 | 0.0822 | 0.0000 | 0.0003 | allowed |
| 3.944 | V1 (I p 94%) | C3 (Zn s 52% and I p 33%) | 0.0000, 0.2182, 0.0000 | 0.0000 | 0.2258 | 0.0000 | allowed |
| 3.991 | V2 (I p 93%) | C3 (Zn s 52% and I p 33%) | 0.3085, 0.0000, 0.0008 | 0.3231 | 0.0000 | 0.0009 | allowed |
| 3.994 | V6 (I p 92%) | C1 (Zn s 51%, I p 23% and I s 16%) | 0.0195, 0.0000, 0.3073 | 0.0204 | 0.0000 | 0.3222 | allowed |

At (0, 0.5, 0):

| ΔE (eV) | From | To | r² along x, y, z (Å²) | f along x | f along y | f along z | Kind |
| --- | --- | --- | --- | --- | --- | --- | --- |
| 3.713 | V1 (I p 94%) | C1 (Zn s 57%, I p 29% and I d 10%) | 0.0035, 0.0000, 0.0139 | 0.0034 | 0.0000 | 0.0135 | weak |
| 3.802 | V2 (I p 90%) | C1 (Zn s 57%, I p 29% and I d 10%) | 0.0000, 0.0144, 0.0000 | 0.0000 | 0.0144 | 0.0000 | weak |
| 3.809 | V3 (I p 95%) | C1 (Zn s 57%, I p 29% and I d 10%) | 0.0003, 0.0000, 0.0151 | 0.0003 | 0.0000 | 0.0151 | weak |
| 3.839 | V4 (I p 95%) | C1 (Zn s 57%, I p 29% and I d 10%) | 0.0000, 0.0098, 0.0000 | 0.0000 | 0.0098 | 0.0000 | weak |
| 3.850 | V1 (I p 94%) | C2 (Zn s 58% and I p 28%) | 0.0000, 0.0602, 0.0000 | 0.0000 | 0.0608 | 0.0000 | allowed |
| 3.876 | V5 (I p 93%) | C1 (Zn s 57%, I p 29% and I d 10%) | 0.0000, 0.0206, 0.0000 | 0.0000 | 0.0209 | 0.0000 | weak |
| 3.910 | V6 (I p 94%) | C1 (Zn s 57%, I p 29% and I d 10%) | 0.0015, 0.0000, 0.0160 | 0.0015 | 0.0000 | 0.0165 | weak |
| 3.938 | V2 (I p 90%) | C2 (Zn s 58% and I p 28%) | 0.0018, 0.0000, 0.1380 | 0.0019 | 0.0000 | 0.1427 | allowed |
| 3.946 | V3 (I p 95%) | C2 (Zn s 58% and I p 28%) | 0.0000, 0.0005, 0.0000 | 0.0000 | 0.0006 | 0.0000 | forbidden |
| 3.976 | V4 (I p 95%) | C2 (Zn s 58% and I p 28%) | 0.0186, 0.0000, 0.0041 | 0.0194 | 0.0000 | 0.0043 | weak |
| 4.010 | V1 (I p 94%) | C3 (Zn s 56% and I p 30%) | 0.0108, 0.0000, 0.0151 | 0.0114 | 0.0000 | 0.0159 | weak |
| 4.012 | V7 (I p 93%) | C1 (Zn s 57%, I p 29% and I d 10%) | 0.0000, 0.0388, 0.0000 | 0.0000 | 0.0408 | 0.0000 | weak |

At Γ:

| ΔE (eV) | From | To | r² along x, y, z (Å²) | f along x | f along y | f along z | Kind |
| --- | --- | --- | --- | --- | --- | --- | --- |
| 3.636 | V1 (I p 94%) | C1 (Zn s 55% and I p 28%) | 0.0000, 0.2926, 0.0000 | 0.0000 | 0.2793 | 0.0000 | allowed |
| 3.665 | V1 (I p 94%) | C2 (Zn s 54% and I p 27%) | 0.0273, 0.0000, 0.0022 | 0.0263 | 0.0000 | 0.0021 | weak |
| 3.678 | V2 (I p 93%) | C1 (Zn s 55% and I p 28%) | 0.2888, 0.0000, 0.0079 | 0.2788 | 0.0000 | 0.0077 | allowed |
| 3.707 | V2 (I p 93%) | C2 (Zn s 54% and I p 27%) | 0.0000, 0.0290, 0.0000 | 0.0000 | 0.0282 | 0.0000 | weak |
| 3.772 | V1 (I p 94%) | C3 (Zn s 42%, I s 25% and I p 24%) | 0.0000, 1.0082, 0.0000 | 0.0000 | 0.9981 | 0.0000 | allowed |
| 3.814 | V2 (I p 93%) | C3 (Zn s 42%, I s 25% and I p 24%) | 1.5119, 0.0000, 0.0033 | 1.5134 | 0.0000 | 0.0033 | allowed |
| 3.858 | V3 (I p 92%) | C1 (Zn s 55% and I p 28%) | 0.1078, 0.0000, 0.0790 | 0.1092 | 0.0000 | 0.0800 | allowed |
| 3.887 | V3 (I p 92%) | C2 (Zn s 54% and I p 27%) | 0.0000, 0.0234, 0.0000 | 0.0000 | 0.0239 | 0.0000 | weak |
| 3.939 | V4 (I p 91%) | C1 (Zn s 55% and I p 28%) | 0.0000, 0.0670, 0.0000 | 0.0000 | 0.0692 | 0.0000 | allowed |
| 3.965 | V1 (I p 94%) | C4 (Zn s 53% and I p 33%) | 0.0000, 0.0220, 0.0000 | 0.0000 | 0.0229 | 0.0000 | weak |
| 3.968 | V4 (I p 91%) | C2 (Zn s 54% and I p 27%) | 0.4610, 0.0000, 0.0046 | 0.4801 | 0.0000 | 0.0048 | allowed |
| 3.994 | V3 (I p 92%) | C3 (Zn s 42%, I s 25% and I p 24%) | 0.0206, 0.0000, 1.0734 | 0.0216 | 0.0000 | 1.1252 | allowed |

The lowest transition, at (0.167, 0, 0), goes from I p 93% to Zn s 56%, I p 24% and I s 10%. It is allowed, with f = 0.134 along y.

#### The spectrum

These are rows of VASP's imaginary part, every 0.1 eV and then every 0.5, on the 6×4×2 mesh, from just under the gap, before any shift.

```
  frequency dependent IMAGINARY DIELECTRIC FUNCTION (independent particle, no local field effects) density-density
     E(ev)      X         Y         Z        XY        YZ        ZX
    3.300000    0.000000    0.000000    0.000000    0.000000    0.000000    0.000000
    3.400000    0.000000    0.000000    0.000000    0.000000    0.000000    0.000000
    3.500000    0.000000    0.000000    0.000000    0.000000    0.000000    0.000000
    3.600000    0.229971    0.479116    0.144913   -0.000000   -0.000000    0.055198
    3.700000    0.338115    0.363030    0.311708   -0.000000   -0.000000    0.024008
    3.800000    0.501089    0.913101    1.253810    0.000000   -0.000000   -0.293400
    3.900000    0.756586    1.422268    1.608239   -0.000000   -0.000000    0.160648
    4.000000    1.666242    2.098069    2.005199    0.000000   -0.000000   -0.273861
    4.100000    1.334146    2.410158    2.195098    0.000000   -0.000000   -0.183083
    4.200000    2.898297    4.309028    2.821309    0.000000   -0.000000   -0.329336
    4.300000    3.000208    3.407692    3.750749    0.000000   -0.000000   -0.489731
    4.400000    4.048419    3.182187    4.396864    0.000000   -0.000000   -0.608471
    4.500000    3.439943    4.292876    5.064770    0.000000   -0.000000   -0.416482
    4.600000    3.980378    4.669797    6.017071    0.000000   -0.000000   -0.205242
    4.700000    4.288533    4.961753    5.421829    0.000000   -0.000000   -0.006787
    4.800000    4.720518    3.626580    4.944753    0.000000   -0.000000   -0.056506
    4.900000    5.250600    5.229001    7.017657    0.000000   -0.000000   -0.013808
    5.000000    5.098579    4.686971    5.314980    0.000000   -0.000000   -0.051269
    5.100000    4.244504    5.070195    5.210980    0.000000   -0.000000   -0.222169
    5.200000    4.437018    4.571965    6.578571    0.000000   -0.000000   -0.410024
    5.300000    4.123871    3.826908    6.304305    0.000000   -0.000000   -0.238970
    5.400000    4.732668    3.613656    6.059249    0.000000   -0.000000   -0.386863
    5.500000    5.131192    3.605953    6.555928    0.000000   -0.000000   -0.339596
    5.600000    5.521407    3.500029    5.459134    0.000000   -0.000000   -0.242754
    5.700000    5.140416    3.620957    5.748701    0.000000   -0.000000   -0.608261
    5.800000    5.062580    3.332917    5.273892    0.000000   -0.000000   -0.702370
    5.900000    5.126766    3.620190    5.813954    0.000000   -0.000000   -0.375115
    6.000000    5.590274    3.990126    6.747339    0.000000   -0.000000   -0.472425
    6.100000    5.839650    4.036575    6.891066    0.000000   -0.000000   -0.316482
    6.200000    7.166001    4.243725    7.230466    0.000000   -0.000000   -0.356541
    6.300000    7.378171    4.641567    7.312120    0.000000   -0.000000   -0.376895
    6.400000    7.377178    4.863208    7.430307   -0.000000   -0.000000    0.057458
    6.500000    7.951196    5.416842    7.860823   -0.000000   -0.000000    0.312264
    6.600000    9.232244    5.814652    8.574961   -0.000000   -0.000000    0.656702
    6.700000    9.100303    6.264497    7.974414   -0.000000   -0.000000    0.327043
    6.800000    9.564585    6.534643    7.682938    0.000000   -0.000000   -0.097544
    6.900000    8.877279    6.790213    7.709674   -0.000000   -0.000000    0.203754
    7.000000    8.167337    6.702771    7.588789   -0.000000   -0.000000    0.292158
    7.100000    8.060222    7.364003    7.248018   -0.000000   -0.000000    0.196942
    7.200000    7.964493    7.337211    7.030771   -0.000000   -0.000000    0.094412
    7.300000    7.636857    7.119135    6.683326   -0.000000   -0.000000    0.130389
    7.400000    7.206752    6.554752    6.391685   -0.000000   -0.000000    0.149101
    7.500000    7.253891    6.205884    6.540931    0.000000   -0.000000   -0.150323
    7.600000    6.795781    5.626518    5.939309   -0.000000   -0.000000    0.177690
    7.700000    6.301827    5.367710    5.706062   -0.000000   -0.000000    0.199049
    7.800000    6.608880    5.788850    5.874558   -0.000000   -0.000000    0.446041
    7.900000    6.770054    5.788074    5.486541   -0.000000   -0.000000    0.168940
    8.000000    6.321971    5.966748    5.467172   -0.000000   -0.000000    0.201598
    8.100000    6.170555    6.130715    5.023706   -0.000000   -0.000000    0.380210
    8.200000    5.899553    5.776073    4.513208   -0.000000   -0.000000    0.126875
    8.300000    5.780578    5.699153    4.685412   -0.000000   -0.000000    0.148875
    8.400000    6.254664    5.769730    4.932709   -0.000000   -0.000000    0.153898
    8.500000    5.386697    5.217110    4.319440   -0.000000   -0.000000    0.166155
    8.600000    4.978464    5.451388    4.313289   -0.000000   -0.000000    0.157237
    8.700000    4.363270    5.131237    3.832034   -0.000000   -0.000000    0.215050
    8.800000    4.105259    4.787318    3.814665   -0.000000   -0.000000    0.250972
    8.900000    3.960307    4.924672    3.445579   -0.000000   -0.000000    0.247123
    9.000000    3.692485    4.590510    3.586026   -0.000000   -0.000000    0.205560
    9.100000    3.430995    4.254378    3.336197   -0.000000   -0.000000    0.166282
    9.200000    3.198688    3.930692    3.219718   -0.000000   -0.000000    0.119333
    9.300000    2.952984    3.721407    2.991665   -0.000000   -0.000000    0.146560
    9.400000    2.690380    3.664238    2.919144   -0.000000   -0.000000    0.039302
    9.500000    2.491639    3.394787    2.781551   -0.000000   -0.000000    0.011154
    9.600000    2.414511    3.191247    2.610060    0.000000   -0.000000   -0.023477
    9.700000    2.490251    3.153936    2.604668    0.000000   -0.000000    0.000031
    9.800000    2.496318    3.128340    2.627675    0.000000   -0.000000   -0.089800
    9.900000    2.517998    3.113949    2.707477    0.000000   -0.000000   -0.091043
   10.000000    2.417172    2.832351    2.522835    0.000000   -0.000000   -0.111347
   10.100000    2.283313    2.824427    2.413018    0.000000   -0.000000   -0.047861
   10.200000    2.253685    2.804353    2.434918    0.000000   -0.000000   -0.089385
   10.300000    2.200368    2.759927    2.439627    0.000000   -0.000000   -0.175393
   10.400000    1.982456    2.884563    2.330368    0.000000   -0.000000   -0.121258
   10.500000    1.958702    2.885512    2.476756    0.000000   -0.000000   -0.063792
   10.600000    2.037949    2.867652    2.436647    0.000000   -0.000000   -0.122953
   10.700000    1.953807    2.708935    2.364456    0.000000   -0.000000   -0.129085
   10.800000    1.799636    2.703777    2.202412    0.000000   -0.000000   -0.099209
   10.900000    1.725783    2.364139    2.063506    0.000000   -0.000000   -0.105114
   11.000000    1.696731    2.254930    2.024879    0.000000   -0.000000   -0.068523
   11.100000    1.647252    2.107757    1.887142    0.000000   -0.000000   -0.046248
   11.200000    1.623435    1.995756    1.821320    0.000000   -0.000000   -0.064073
   11.300000    1.542087    1.872530    1.764591    0.000000   -0.000000   -0.063123
   11.400000    1.558556    1.900245    1.695661    0.000000   -0.000000   -0.004431
   11.500000    1.487426    1.903123    1.638038    0.000000   -0.000000   -0.011643
   11.600000    1.522133    1.854259    1.550144    0.000000   -0.000000   -0.003311
   11.700000    1.475564    1.860643    1.573150    0.000000   -0.000000   -0.007150
   11.800000    1.421366    1.820434    1.500707   -0.000000   -0.000000    0.011769
   11.900000    1.417308    1.720875    1.418741   -0.000000   -0.000000    0.018748
   12.000000    1.509214    1.612848    1.406931   -0.000000   -0.000000    0.048165
   12.100000    1.364943    1.504612    1.330784   -0.000000   -0.000000    0.057777
   12.200000    1.308566    1.433618    1.266288   -0.000000   -0.000000    0.048814
   12.300000    1.221512    1.388640    1.224793   -0.000000   -0.000000    0.052735
   12.400000    1.175669    1.298561    1.161797   -0.000000   -0.000000    0.045636
   12.500000    1.145535    1.320982    1.168943   -0.000000   -0.000000    0.055988
   12.600000    1.138979    1.194533    1.131019   -0.000000   -0.000000    0.053675
   12.700000    1.118460    1.120746    1.101834   -0.000000   -0.000000    0.025934
   12.800000    1.065367    1.075627    1.017995    0.000000   -0.000000    0.006584
   12.900000    1.007111    1.068329    0.995285   -0.000000   -0.000000    0.034592
   13.000000    0.986715    1.034820    0.986401   -0.000000   -0.000000    0.014674
   13.100000    0.993374    1.035490    0.968743   -0.000000   -0.000000    0.040780
   13.200000    0.895121    0.953722    0.920857    0.000000   -0.000000    0.002049
   13.300000    0.944807    0.894172    0.929788   -0.000000   -0.000000    0.010837
   13.400000    0.888287    0.862357    0.891457   -0.000000   -0.000000    0.009467
   13.500000    0.890478    0.873274    0.875230   -0.000000   -0.000000    0.022397
   14.000000    0.730921    0.747436    0.725131    0.000000   -0.000000   -0.002835
   14.500000    0.686457    0.696579    0.675963   -0.000000   -0.000000    0.005336
   15.000000    0.580729    0.607622    0.587190   -0.000000   -0.000000    0.005035
   15.500000    0.546592    0.583470    0.534489    0.000000   -0.000000   -0.004518
   16.000000    0.539623    0.522135    0.516658   -0.000000   -0.000000    0.011564
   16.500000    0.478695    0.486163    0.471582   -0.000000   -0.000000    0.025873
   17.000000    0.409376    0.430905    0.407031   -0.000000   -0.000000    0.003565
   17.500000    0.384933    0.376663    0.375275    0.000000   -0.000000   -0.008282
   18.000000    0.332597    0.379998    0.359336    0.000000   -0.000000   -0.003560
   18.500000    0.307317    0.351179    0.314542    0.000000   -0.000000    0.002293
   19.000000    0.285373    0.306127    0.284859   -0.000000   -0.000000    0.008441
   19.500000    0.264490    0.283283    0.268242    0.000000   -0.000000   -0.002230
   20.000000    0.240934    0.261365    0.245572   -0.000000   -0.000000    0.001939
   20.500000    0.227008    0.235548    0.230317    0.000000   -0.000000   -0.000622
   21.000000    0.201674    0.208506    0.198650    0.000000   -0.000000   -0.003015
   21.500000    0.193319    0.197500    0.188223   -0.000000   -0.000000    0.001388
   22.000000    0.183460    0.188119    0.178869   -0.000000   -0.000000    0.001488
   22.500000    0.165408    0.174130    0.164374   -0.000000   -0.000000    0.000324
   23.000000    0.147063    0.152364    0.147161    0.000000   -0.000000   -0.002850
   23.500000    0.142454    0.140231    0.140801    0.000000   -0.000000   -0.001641
   24.000000    0.132416    0.134674    0.132408   -0.000000   -0.000000    0.000855
```

Every transition under 30 eV was moved up by the 0.715 eV that brings the gap to HSE06's, with its dipole kept, and ε₁ was found again. That takes the mean static permittivity from 4.49 to 4.16, with principal values from 3.99 to 4.31.

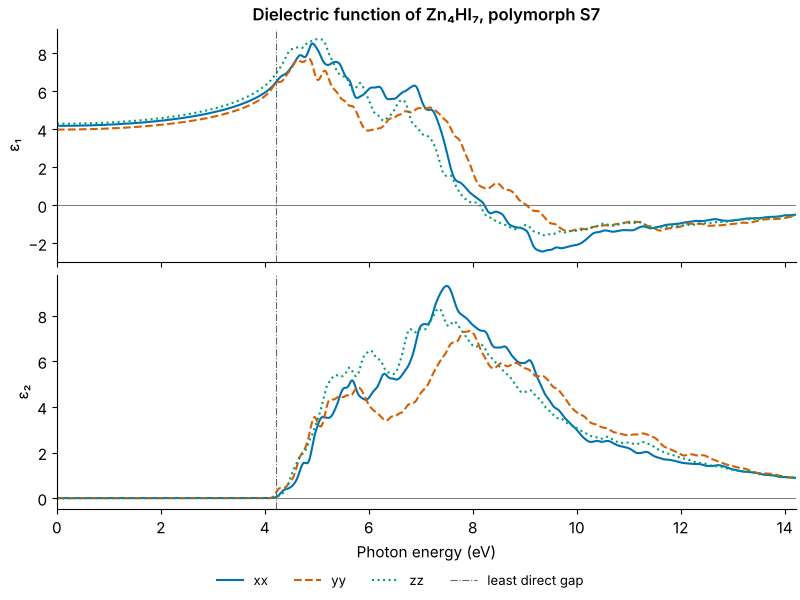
The real (top) and imaginary (bottom) diagonal parts of the dielectric tensor from independent transitions in r²SCAN+rVV10, moved up by 0.71 eV to HSE06's gap, smoothed by 0.05 eV.

The table gives the tensor that results, in the axes above, each value as a mean over 0.02 eV. The complex index is n + ik = √ε, the absorption coefficient is α = 4πk/λ, and the reflectance face on is |(√ε − 1)/(√ε + 1)|². In the table n, k and α are those of the mean of the tensor's diagonal, and R is the mean over its three principal polarisations.

| Energy (eV) | ε₁ xx | ε₁ yy | ε₁ zz | ε₁ xz | ε₂ xx | ε₂ yy | ε₂ zz | ε₂ xz | n | k | α (1/µm) | R (%) |
| --- | --- | --- | --- | --- | --- | --- | --- | --- | --- | --- | --- | --- |
| 0.0 | 4.19 | 3.99 | 4.29 | -0.04 | 0.00 | 0.00 | 0.00 | 0.00 | 2.039 | 0.000 | 0.00 | 11.7 |
| 0.5 | 4.20 | 4.00 | 4.31 | -0.04 | 0.00 | 0.00 | 0.00 | 0.00 | 2.042 | 0.000 | 0.00 | 11.7 |
| 1.0 | 4.25 | 4.05 | 4.36 | -0.05 | 0.00 | 0.00 | 0.00 | 0.00 | 2.054 | 0.000 | 0.00 | 11.9 |
| 1.5 | 4.33 | 4.12 | 4.45 | -0.05 | 0.00 | 0.00 | 0.00 | 0.00 | 2.074 | 0.000 | 0.00 | 12.2 |
| 2.0 | 4.45 | 4.24 | 4.59 | -0.05 | 0.00 | 0.00 | 0.00 | 0.00 | 2.104 | 0.000 | 0.00 | 12.6 |
| 2.5 | 4.63 | 4.41 | 4.79 | -0.06 | 0.00 | 0.00 | 0.00 | 0.00 | 2.147 | 0.000 | 0.00 | 13.3 |
| 3.0 | 4.89 | 4.66 | 5.08 | -0.07 | 0.00 | 0.00 | 0.00 | 0.00 | 2.208 | 0.000 | 0.00 | 14.2 |
| 3.3 | 5.10 | 4.87 | 5.32 | -0.08 | 0.00 | 0.00 | 0.00 | 0.00 | 2.257 | 0.000 | 0.00 | 14.9 |
| 3.4 | 5.18 | 4.95 | 5.41 | -0.08 | 0.00 | 0.00 | 0.00 | 0.00 | 2.276 | 0.000 | 0.00 | 15.2 |
| 3.5 | 5.28 | 5.04 | 5.52 | -0.09 | 0.00 | 0.00 | 0.00 | 0.00 | 2.297 | 0.000 | 0.00 | 15.5 |
| 3.6 | 5.38 | 5.14 | 5.63 | -0.09 | 0.00 | 0.00 | 0.00 | 0.00 | 2.321 | 0.000 | 0.00 | 15.8 |
| 3.7 | 5.49 | 5.26 | 5.77 | -0.10 | 0.00 | 0.00 | 0.00 | 0.00 | 2.346 | 0.000 | 0.00 | 16.2 |
| 3.8 | 5.62 | 5.39 | 5.91 | -0.11 | 0.00 | 0.00 | 0.00 | 0.00 | 2.375 | 0.000 | 0.00 | 16.6 |
| 3.9 | 5.76 | 5.55 | 6.08 | -0.12 | 0.00 | 0.00 | 0.00 | 0.00 | 2.408 | 0.000 | 0.00 | 17.1 |
| 4.0 | 5.93 | 5.74 | 6.28 | -0.12 | 0.00 | 0.00 | 0.00 | 0.00 | 2.446 | 0.000 | 0.00 | 17.6 |
| 4.1 | 6.14 | 5.99 | 6.53 | -0.13 | 0.00 | 0.00 | 0.00 | 0.00 | 2.494 | 0.000 | 0.00 | 18.3 |
| 4.2 | 6.43 | 6.50 | 6.86 | -0.13 | 0.00 | 0.00 | 0.00 | 0.00 | 2.568 | 0.000 | 0.00 | 19.3 |
| 4.3 | 6.83 | 6.44 | 7.26 | -0.18 | 0.14 | 0.50 | 0.12 | 0.05 | 2.616 | 0.048 | 2.11 | 20.0 |
| 4.4 | 6.85 | 6.77 | 7.72 | -0.25 | 0.37 | 0.34 | 0.29 | 0.02 | 2.668 | 0.062 | 2.79 | 20.7 |
| 4.5 | 7.23 | 7.07 | 8.36 | -0.42 | 0.42 | 0.70 | 0.97 | -0.20 | 2.752 | 0.126 | 5.76 | 21.8 |
| 4.6 | 7.65 | 7.80 | 8.38 | -0.23 | 0.68 | 1.22 | 1.36 | 0.14 | 2.825 | 0.192 | 8.95 | 23.0 |
| 4.7 | 8.11 | 7.61 | 8.18 | -0.34 | 1.45 | 1.91 | 1.98 | -0.29 | 2.840 | 0.313 | 14.93 | 23.5 |
| 4.8 | 7.67 | 7.82 | 8.69 | -0.46 | 1.43 | 2.11 | 2.08 | -0.14 | 2.858 | 0.327 | 15.93 | 23.7 |
| 4.9 | 9.06 | 8.20 | 8.65 | -0.28 | 1.95 | 3.23 | 2.50 | -0.37 | 2.970 | 0.431 | 21.40 | 25.6 |
| 5.0 | 8.19 | 6.35 | 8.77 | -0.29 | 2.95 | 3.48 | 3.42 | -0.44 | 2.846 | 0.576 | 29.20 | 24.7 |
| 5.1 | 7.66 | 6.93 | 8.74 | 0.00 | 3.79 | 3.07 | 4.09 | -0.73 | 2.861 | 0.637 | 32.95 | 25.2 |
| 5.2 | 7.38 | 7.03 | 8.13 | 0.44 | 3.64 | 4.64 | 5.55 | -0.65 | 2.857 | 0.807 | 42.53 | 26.5 |
| 5.3 | 7.67 | 6.23 | 7.89 | 0.55 | 3.52 | 4.29 | 5.40 | -0.25 | 2.807 | 0.785 | 42.15 | 25.7 |
| 5.4 | 7.60 | 6.11 | 6.91 | 0.24 | 3.99 | 4.41 | 5.31 | -0.01 | 2.750 | 0.830 | 45.44 | 25.5 |
| 5.5 | 7.02 | 5.27 | 6.63 | 0.04 | 4.85 | 4.26 | 5.25 | 0.10 | 2.667 | 0.898 | 50.04 | 25.1 |
| 5.6 | 6.78 | 5.30 | 7.20 | 0.00 | 4.50 | 4.69 | 5.67 | 0.13 | 2.696 | 0.919 | 52.16 | 25.6 |
| 5.7 | 5.49 | 5.35 | 5.85 | -0.30 | 5.66 | 4.61 | 5.37 | 0.19 | 2.568 | 1.015 | 58.62 | 25.4 |
| 5.8 | 5.59 | 4.76 | 6.37 | -0.28 | 4.46 | 4.95 | 5.26 | -0.12 | 2.548 | 0.959 | 56.40 | 24.6 |
| 5.9 | 5.78 | 4.07 | 6.10 | -0.25 | 4.37 | 4.72 | 6.57 | -0.30 | 2.527 | 1.033 | 61.77 | 25.1 |
| 6.0 | 6.02 | 3.80 | 5.47 | 0.19 | 4.40 | 4.13 | 6.65 | -0.31 | 2.478 | 1.021 | 62.09 | 24.5 |
| 6.1 | 6.18 | 3.92 | 4.62 | -0.01 | 4.70 | 3.80 | 6.40 | -0.38 | 2.438 | 1.019 | 63.00 | 24.2 |
| 6.2 | 6.41 | 4.04 | 4.97 | -0.23 | 4.84 | 3.58 | 6.13 | -0.22 | 2.471 | 0.981 | 61.65 | 23.9 |
| 6.3 | 5.79 | 4.24 | 4.42 | -0.03 | 5.58 | 3.35 | 5.58 | -0.39 | 2.412 | 1.002 | 63.99 | 23.6 |
| 6.4 | 5.63 | 4.70 | 4.81 | -0.03 | 5.22 | 3.61 | 5.67 | -0.60 | 2.453 | 0.985 | 63.92 | 23.8 |
| 6.5 | 5.45 | 4.51 | 4.98 | 0.24 | 5.22 | 3.39 | 5.36 | -0.66 | 2.429 | 0.959 | 63.15 | 23.3 |
| 6.6 | 5.84 | 4.66 | 5.49 | 0.42 | 5.42 | 3.91 | 6.19 | -0.19 | 2.525 | 1.024 | 68.53 | 24.9 |
| 6.7 | 5.95 | 5.05 | 5.44 | 0.36 | 5.85 | 4.11 | 7.00 | -0.47 | 2.584 | 1.094 | 74.28 | 26.3 |
| 6.8 | 6.22 | 4.80 | 4.24 | 0.58 | 6.02 | 4.22 | 7.80 | -0.53 | 2.546 | 1.181 | 81.38 | 27.2 |
| 6.9 | 6.50 | 5.07 | 4.21 | 0.51 | 6.47 | 4.13 | 7.01 | -0.27 | 2.563 | 1.145 | 80.07 | 26.9 |
| 7.0 | 5.48 | 5.10 | 3.78 | 0.63 | 7.50 | 4.62 | 7.43 | -0.36 | 2.537 | 1.285 | 91.13 | 28.5 |
| 7.1 | 4.81 | 5.07 | 3.71 | 0.78 | 7.63 | 4.75 | 7.21 | 0.06 | 2.498 | 1.307 | 94.05 | 28.5 |
| 7.2 | 5.11 | 5.21 | 3.44 | 0.82 | 7.79 | 5.26 | 7.80 | 0.27 | 2.541 | 1.368 | 99.81 | 29.7 |
| 7.3 | 4.60 | 4.93 | 2.90 | 0.39 | 8.65 | 5.74 | 8.31 | 0.51 | 2.527 | 1.497 | 110.77 | 31.2 |
| 7.4 | 3.86 | 4.74 | 1.75 | 0.05 | 9.05 | 6.17 | 8.26 | 0.39 | 2.450 | 1.597 | 119.79 | 32.5 |
| 7.5 | 2.96 | 4.58 | 1.64 | 0.09 | 9.41 | 6.33 | 7.57 | -0.02 | 2.388 | 1.627 | 123.65 | 32.7 |
| 7.6 | 1.74 | 3.86 | 1.82 | 0.31 | 8.86 | 6.78 | 7.65 | 0.25 | 2.304 | 1.685 | 129.78 | 33.2 |
| 7.7 | 1.27 | 3.51 | 0.92 | 0.13 | 8.20 | 6.70 | 7.57 | 0.28 | 2.194 | 1.707 | 133.22 | 33.4 |
| 7.8 | 1.15 | 3.06 | 0.46 | 0.02 | 8.10 | 7.50 | 7.40 | 0.21 | 2.166 | 1.770 | 139.94 | 34.5 |
| 7.9 | 0.86 | 2.55 | 0.27 | 0.01 | 7.96 | 7.30 | 7.10 | 0.20 | 2.095 | 1.779 | 142.47 | 34.5 |
| 8.0 | 0.58 | 1.61 | 0.14 | 0.04 | 7.65 | 7.42 | 6.77 | 0.17 | 2.012 | 1.808 | 146.64 | 34.9 |
| 8.1 | 0.22 | 0.98 | 0.11 | -0.13 | 7.42 | 6.77 | 6.51 | 0.22 | 1.917 | 1.801 | 147.83 | 34.8 |
| 8.2 | 0.20 | 1.02 | -0.38 | 0.28 | 7.27 | 6.27 | 6.66 | -0.23 | 1.873 | 1.797 | 149.37 | 34.8 |
| 8.3 | -0.51 | 0.81 | -0.65 | 0.21 | 7.00 | 5.75 | 5.99 | 0.23 | 1.751 | 1.784 | 150.10 | 34.9 |
| 8.4 | -0.43 | 1.00 | -0.92 | 0.37 | 6.47 | 5.49 | 5.96 | 0.14 | 1.712 | 1.745 | 148.57 | 34.4 |
| 8.5 | -0.43 | 1.13 | -0.83 | 0.15 | 6.59 | 5.86 | 5.78 | 0.41 | 1.737 | 1.749 | 150.65 | 34.5 |
| 8.6 | -0.49 | 0.69 | -0.98 | 0.06 | 6.78 | 5.90 | 5.52 | 0.15 | 1.705 | 1.780 | 155.17 | 35.2 |
| 8.7 | -1.05 | 0.96 | -1.08 | 0.03 | 6.45 | 5.86 | 5.42 | 0.21 | 1.662 | 1.777 | 156.66 | 35.5 |
| 8.8 | -1.07 | 0.85 | -1.18 | 0.06 | 6.16 | 5.88 | 5.07 | 0.40 | 1.621 | 1.759 | 156.92 | 35.5 |
| 8.9 | -1.06 | 0.27 | -1.26 | -0.08 | 5.77 | 5.77 | 4.52 | 0.16 | 1.535 | 1.744 | 157.30 | 35.6 |
| 9.0 | -1.31 | 0.12 | -1.04 | -0.07 | 5.83 | 5.65 | 4.70 | 0.16 | 1.533 | 1.759 | 160.44 | 35.8 |
| 9.1 | -1.67 | -0.17 | -1.07 | -0.02 | 6.33 | 5.69 | 4.86 | 0.11 | 1.539 | 1.827 | 168.48 | 37.1 |
| 9.2 | -2.35 | -0.36 | -1.47 | -0.02 | 5.57 | 5.46 | 4.48 | 0.14 | 1.407 | 1.837 | 171.28 | 38.8 |
| 9.3 | -2.41 | -0.31 | -1.55 | 0.09 | 5.06 | 5.43 | 4.39 | 0.10 | 1.367 | 1.814 | 171.03 | 39.0 |
| 9.4 | -2.39 | -0.75 | -1.58 | 0.05 | 4.45 | 5.28 | 3.94 | 0.18 | 1.273 | 1.788 | 170.34 | 39.7 |
| 9.5 | -2.43 | -1.14 | -1.51 | -0.06 | 4.20 | 4.99 | 3.78 | 0.25 | 1.215 | 1.780 | 171.39 | 40.2 |
| 9.6 | -2.12 | -0.90 | -1.45 | -0.07 | 3.88 | 4.86 | 3.46 | 0.24 | 1.193 | 1.706 | 165.96 | 38.8 |
| 9.7 | -2.29 | -1.19 | -1.36 | -0.14 | 3.70 | 4.54 | 3.54 | 0.18 | 1.147 | 1.712 | 168.30 | 39.5 |
| 9.8 | -2.18 | -1.38 | -1.39 | -0.16 | 3.44 | 4.30 | 3.32 | 0.17 | 1.093 | 1.687 | 167.52 | 39.8 |
| 9.9 | -2.11 | -1.33 | -1.28 | -0.19 | 3.19 | 3.94 | 3.18 | 0.14 | 1.050 | 1.636 | 164.12 | 39.2 |
| 10.0 | -2.10 | -1.27 | -1.36 | -0.21 | 3.03 | 3.75 | 3.03 | 0.17 | 1.013 | 1.614 | 163.61 | 39.4 |
| 10.1 | -1.97 | -1.18 | -1.30 | -0.26 | 2.71 | 3.61 | 2.92 | 0.06 | 0.983 | 1.566 | 160.32 | 38.9 |
| 10.2 | -1.77 | -1.33 | -1.26 | -0.17 | 2.54 | 3.49 | 2.84 | 0.00 | 0.959 | 1.540 | 159.25 | 38.7 |
| 10.3 | -1.50 | -1.15 | -1.18 | -0.23 | 2.44 | 3.24 | 2.68 | 0.00 | 0.946 | 1.473 | 153.74 | 36.8 |
| 10.4 | -1.45 | -1.16 | -1.14 | -0.19 | 2.54 | 3.21 | 2.67 | -0.01 | 0.954 | 1.469 | 154.89 | 36.4 |
| 10.5 | -1.32 | -1.03 | -0.93 | -0.23 | 2.44 | 3.12 | 2.58 | -0.08 | 0.958 | 1.417 | 150.81 | 34.7 |
| 10.6 | -1.34 | -1.03 | -1.06 | -0.11 | 2.55 | 3.10 | 2.75 | -0.12 | 0.970 | 1.444 | 155.14 | 35.2 |
| 10.7 | -1.40 | -1.02 | -1.08 | -0.11 | 2.41 | 2.82 | 2.52 | -0.09 | 0.913 | 1.414 | 153.37 | 35.7 |
| 10.8 | -1.33 | -1.00 | -1.02 | -0.05 | 2.30 | 2.87 | 2.43 | -0.06 | 0.908 | 1.394 | 152.55 | 35.2 |
| 10.9 | -1.29 | -0.91 | -0.91 | -0.14 | 2.25 | 2.80 | 2.41 | -0.08 | 0.911 | 1.366 | 150.86 | 34.3 |
| 11.0 | -1.28 | -0.83 | -0.91 | -0.11 | 2.19 | 2.70 | 2.41 | -0.16 | 0.902 | 1.349 | 150.39 | 34.1 |
| 11.1 | -1.34 | -0.82 | -0.98 | 0.04 | 2.05 | 2.85 | 2.36 | -0.16 | 0.891 | 1.357 | 152.70 | 34.8 |
| 11.2 | -1.15 | -0.80 | -0.80 | -0.05 | 1.97 | 2.81 | 2.42 | -0.05 | 0.909 | 1.321 | 150.01 | 33.1 |
| 11.3 | -1.08 | -1.01 | -1.04 | 0.00 | 2.01 | 2.84 | 2.47 | -0.13 | 0.897 | 1.360 | 155.72 | 34.5 |
| 11.4 | -1.25 | -1.16 | -1.09 | 0.01 | 1.99 | 2.76 | 2.37 | -0.07 | 0.859 | 1.380 | 159.50 | 36.2 |
| 11.5 | -1.19 | -1.24 | -1.21 | 0.02 | 1.82 | 2.72 | 2.23 | -0.10 | 0.821 | 1.374 | 160.12 | 37.3 |
| 11.6 | -1.15 | -1.40 | -1.18 | 0.05 | 1.77 | 2.48 | 2.09 | -0.10 | 0.776 | 1.359 | 159.81 | 38.1 |
| 11.7 | -1.02 | -1.21 | -1.12 | 0.05 | 1.69 | 2.22 | 2.00 | -0.06 | 0.758 | 1.301 | 154.22 | 36.7 |
| 11.8 | -1.02 | -1.21 | -1.10 | 0.05 | 1.68 | 2.15 | 1.90 | -0.04 | 0.742 | 1.288 | 154.01 | 36.8 |
| 11.9 | -0.97 | -1.14 | -1.10 | 0.04 | 1.61 | 1.98 | 1.83 | -0.06 | 0.718 | 1.259 | 151.89 | 36.7 |
| 12.0 | -0.96 | -1.17 | -1.06 | 0.08 | 1.56 | 1.92 | 1.78 | -0.07 | 0.703 | 1.247 | 151.71 | 36.9 |
| 12.1 | -0.87 | -0.95 | -1.04 | 0.10 | 1.54 | 1.89 | 1.70 | -0.02 | 0.709 | 1.207 | 148.02 | 35.3 |
| 12.2 | -0.85 | -0.99 | -1.03 | 0.07 | 1.48 | 1.92 | 1.65 | -0.01 | 0.700 | 1.202 | 148.65 | 35.5 |
| 12.3 | -0.80 | -0.98 | -1.00 | 0.07 | 1.49 | 1.83 | 1.54 | -0.01 | 0.686 | 1.182 | 147.32 | 35.3 |
| 12.4 | -0.84 | -0.94 | -0.92 | 0.05 | 1.47 | 1.81 | 1.55 | 0.01 | 0.686 | 1.172 | 147.31 | 35.0 |
| 12.5 | -0.79 | -1.08 | -0.94 | 0.09 | 1.40 | 1.80 | 1.47 | 0.01 | 0.663 | 1.172 | 148.49 | 35.9 |
| 12.6 | -0.74 | -1.04 | -0.91 | 0.07 | 1.41 | 1.71 | 1.41 | 0.03 | 0.656 | 1.151 | 147.03 | 35.5 |
| 12.7 | -0.71 | -1.07 | -0.87 | 0.07 | 1.47 | 1.63 | 1.40 | 0.05 | 0.656 | 1.146 | 147.46 | 35.3 |
| 12.8 | -0.82 | -1.07 | -0.90 | 0.04 | 1.42 | 1.56 | 1.37 | 0.07 | 0.630 | 1.152 | 149.45 | 36.8 |
| 12.9 | -0.86 | -1.04 | -0.87 | 0.02 | 1.35 | 1.46 | 1.28 | 0.06 | 0.601 | 1.134 | 148.22 | 37.5 |
| 13.0 | -0.79 | -0.98 | -0.82 | 0.02 | 1.25 | 1.42 | 1.26 | 0.05 | 0.593 | 1.103 | 145.38 | 36.8 |
| 13.1 | -0.79 | -0.97 | -0.79 | 0.01 | 1.20 | 1.33 | 1.18 | 0.05 | 0.571 | 1.084 | 143.98 | 37.3 |
| 13.2 | -0.73 | -0.89 | -0.73 | 0.01 | 1.15 | 1.30 | 1.16 | 0.06 | 0.571 | 1.054 | 140.95 | 36.2 |
| 13.3 | -0.71 | -0.97 | -0.76 | -0.01 | 1.16 | 1.24 | 1.16 | 0.05 | 0.560 | 1.061 | 143.04 | 37.0 |
| 13.4 | -0.68 | -0.88 | -0.73 | -0.02 | 1.13 | 1.14 | 1.12 | 0.02 | 0.548 | 1.032 | 140.19 | 36.6 |
| 13.5 | -0.69 | -0.81 | -0.75 | -0.01 | 1.07 | 1.07 | 1.04 | 0.01 | 0.525 | 1.012 | 138.42 | 37.3 |
| 13.6 | -0.64 | -0.76 | -0.66 | -0.01 | 1.03 | 1.10 | 1.01 | 0.04 | 0.531 | 0.984 | 135.62 | 35.9 |
| 13.7 | -0.62 | -0.74 | -0.64 | -0.01 | 1.01 | 1.07 | 1.03 | 0.02 | 0.532 | 0.975 | 135.39 | 35.5 |
| 13.8 | -0.62 | -0.75 | -0.63 | 0.00 | 1.00 | 1.06 | 0.97 | 0.03 | 0.521 | 0.969 | 135.50 | 35.9 |
| 13.9 | -0.59 | -0.71 | -0.59 | -0.04 | 0.91 | 0.96 | 0.93 | 0.01 | 0.498 | 0.937 | 132.08 | 36.2 |
| 14.0 | -0.50 | -0.69 | -0.55 | 0.01 | 0.92 | 0.91 | 0.92 | 0.00 | 0.501 | 0.912 | 129.47 | 35.1 |
| 14.1 | -0.53 | -0.61 | -0.55 | 0.00 | 0.90 | 0.87 | 0.90 | 0.00 | 0.495 | 0.898 | 128.39 | 34.9 |
| 14.2 | -0.49 | -0.61 | -0.55 | 0.00 | 0.89 | 0.89 | 0.89 | 0.02 | 0.498 | 0.894 | 128.69 | 34.5 |
| 14.5 | -0.48 | -0.47 | -0.47 | -0.02 | 0.85 | 0.81 | 0.78 | 0.01 | 0.484 | 0.842 | 123.76 | 33.5 |
| 15.0 | -0.33 | -0.40 | -0.35 | -0.02 | 0.71 | 0.73 | 0.71 | 0.01 | 0.470 | 0.764 | 116.21 | 31.5 |
| 15.5 | -0.26 | -0.31 | -0.24 | -0.01 | 0.64 | 0.64 | 0.64 | 0.00 | 0.461 | 0.694 | 109.10 | 29.5 |
| 16.0 | -0.14 | -0.17 | -0.14 | 0.01 | 0.55 | 0.56 | 0.55 | 0.00 | 0.458 | 0.603 | 97.74 | 26.4 |
| 16.5 | -0.07 | -0.11 | -0.08 | 0.01 | 0.55 | 0.54 | 0.58 | -0.02 | 0.489 | 0.569 | 95.12 | 23.1 |
| 17.0 | -0.05 | -0.03 | -0.06 | 0.00 | 0.48 | 0.49 | 0.48 | 0.01 | 0.470 | 0.514 | 88.62 | 22.5 |
| 17.5 | 0.01 | 0.02 | 0.02 | -0.01 | 0.45 | 0.44 | 0.43 | 0.00 | 0.478 | 0.462 | 81.91 | 20.3 |
| 18.0 | 0.06 | 0.06 | 0.06 | 0.00 | 0.39 | 0.43 | 0.40 | 0.00 | 0.486 | 0.420 | 76.67 | 18.5 |
| 18.5 | 0.09 | 0.11 | 0.11 | 0.00 | 0.37 | 0.38 | 0.38 | 0.00 | 0.499 | 0.380 | 71.25 | 16.6 |
| 19.0 | 0.14 | 0.13 | 0.15 | 0.01 | 0.32 | 0.35 | 0.33 | -0.01 | 0.501 | 0.334 | 64.32 | 15.2 |
| 19.5 | 0.20 | 0.19 | 0.19 | 0.00 | 0.29 | 0.32 | 0.31 | 0.00 | 0.526 | 0.291 | 57.58 | 12.8 |
| 20.0 | 0.23 | 0.22 | 0.22 | 0.00 | 0.28 | 0.30 | 0.28 | 0.00 | 0.539 | 0.265 | 53.62 | 11.6 |
| 20.5 | 0.26 | 0.25 | 0.26 | 0.00 | 0.26 | 0.29 | 0.25 | 0.01 | 0.560 | 0.237 | 49.34 | 10.0 |
| 21.0 | 0.30 | 0.29 | 0.30 | 0.00 | 0.22 | 0.23 | 0.23 | 0.00 | 0.579 | 0.197 | 41.90 | 8.5 |
| 21.5 | 0.33 | 0.32 | 0.32 | 0.00 | 0.21 | 0.22 | 0.22 | 0.00 | 0.596 | 0.182 | 39.62 | 7.6 |
| 22.0 | 0.36 | 0.35 | 0.35 | 0.00 | 0.20 | 0.21 | 0.20 | 0.00 | 0.617 | 0.165 | 36.71 | 6.6 |
| 22.5 | 0.39 | 0.38 | 0.39 | 0.00 | 0.19 | 0.19 | 0.19 | 0.00 | 0.636 | 0.148 | 33.82 | 5.7 |
| 23.0 | 0.41 | 0.41 | 0.41 | 0.00 | 0.17 | 0.17 | 0.17 | 0.00 | 0.652 | 0.129 | 30.00 | 5.0 |
| 23.5 | 0.43 | 0.43 | 0.43 | 0.00 | 0.15 | 0.16 | 0.15 | 0.00 | 0.667 | 0.117 | 27.89 | 4.5 |
| 24.0 | 0.46 | 0.45 | 0.46 | 0.00 | 0.14 | 0.15 | 0.14 | 0.00 | 0.683 | 0.105 | 25.63 | 3.9 |
| 24.5 | 0.48 | 0.48 | 0.48 | 0.00 | 0.14 | 0.14 | 0.14 | 0.00 | 0.698 | 0.099 | 24.48 | 3.5 |
| 25.0 | 0.49 | 0.49 | 0.49 | 0.00 | 0.13 | 0.13 | 0.13 | 0.00 | 0.708 | 0.091 | 23.14 | 3.2 |

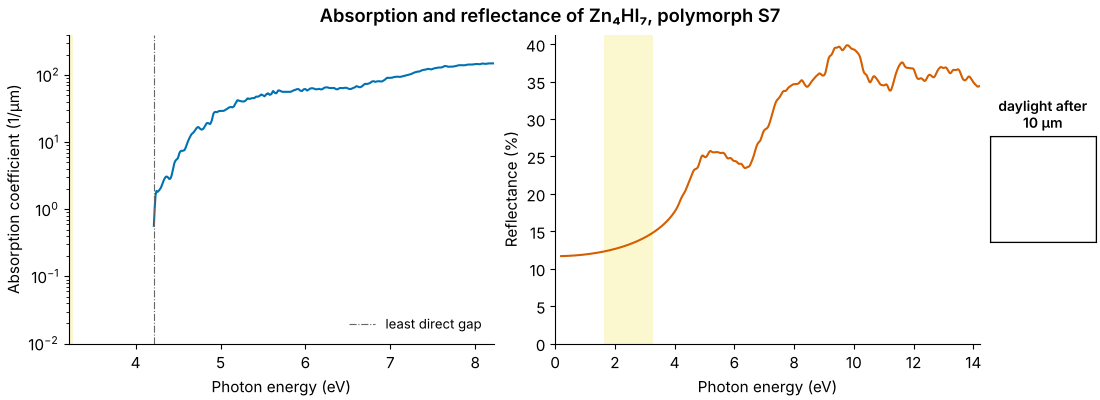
The absorption coefficient of the mean permittivity (left), and the reflectance face on as a mean over polarisations, smoothed by 0.05 eV (middle), moved up by 0.71 eV to HSE06's gap. Yellow marks the visible range. The square is the colour of daylight after 10 µm of the crystal, with no loss to reflection.

Daylight that has passed 10 µm of the crystal has the CIELAB coordinates L* 100, a* 0, b* 0, which is colourless. With no shift it has L* 100, a* 0, b* 0, which is colourless. Daylight and the eye are the CIE's standards, D65 and the observer of 1931. Excitons, which are left out, absorb below the gap, and so could colour it.

These are the most prominent peaks of the mean ε₂ between bands below 14 eV, after smoothing by 0.1 eV. The shares are those of the transitions within 0.25 eV of each, by the shells on which they start and end.

| Energy (eV) | ε₂ | Largest shares |
| --- | --- | --- |
| 7.52 | 7.78 | I p → Zn p 27%, I p → I p 20% and I p → I d 18% |

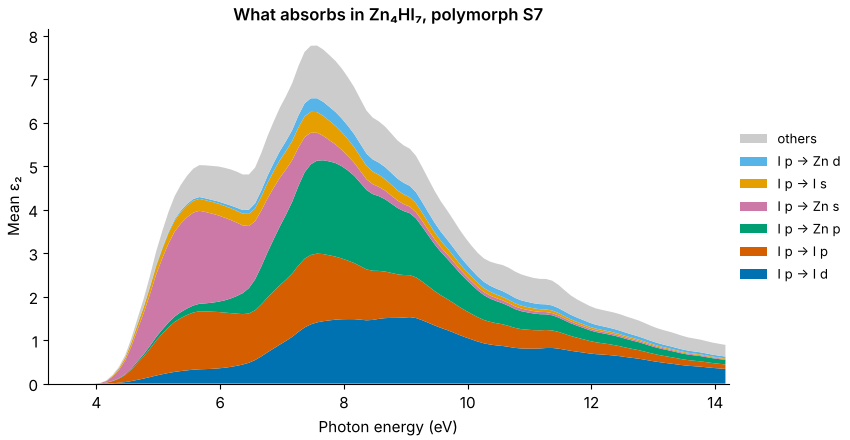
The mean ε₂, moved up by 0.71 eV to HSE06's gap, smoothed by 0.1 eV and split by the shells on which its transitions start and end. The shares are those at the coarser mesh's points, by the states' weights in the atoms' spheres.

#### Energy loss and films

A fast electron loses energy in proportion to −Im(1/ε), which peaks at a plasmon, where ε₁ passes through zero. A peak at which ε₁ stays far from zero comes from transitions between bands, and the main plasmon can lie above the range shown. Local fields, which are left out, move such peaks, and transitions above 30 eV count here only by their static part.

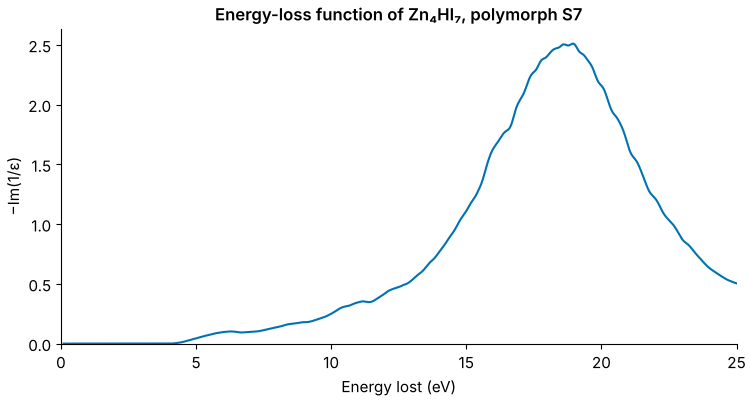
The loss function of the mean permittivity, as fast electrons would see it at small angles, moved up by 0.71 eV to HSE06's gap, smoothed by 0.1 eV.

| Peak (eV) | −Im(1/ε) | ε₁ there | ε₂ there |
| --- | --- | --- | --- |
| 18.94 | 2.51 | 0.14 | 0.34 |

A free-standing film of thickness d passes the share |(1 − r²) e^(iδ) / (1 − r² e^(2iδ))|² of the light, with r = (√ε − 1)/(√ε + 1) and δ = 2π √ε d/λ. The table gives it in %, for the mean permittivity.

| Wavelength (nm) | 50 nm | 200 nm | 1000 nm |
| --- | --- | --- | --- |
| 193 | 2.7 | 0.0 | 0.0 |
| 248 | 14.2 | 0.2 | 0.0 |
| 355 | 59.0 | 55.5 | 96.4 |
| 405 | 56.7 | 80.3 | 98.0 |
| 486 | 59.2 | 76.4 | 88.2 |
| 589 | 64.6 | 60.9 | 85.0 |
| 656 | 68.2 | 72.2 | 63.2 |
| 1064 | 83.2 | 79.2 | 91.2 |
| 1550 | 91.0 | 62.4 | 66.9 |
| 2500 | 96.3 | 69.4 | 66.6 |

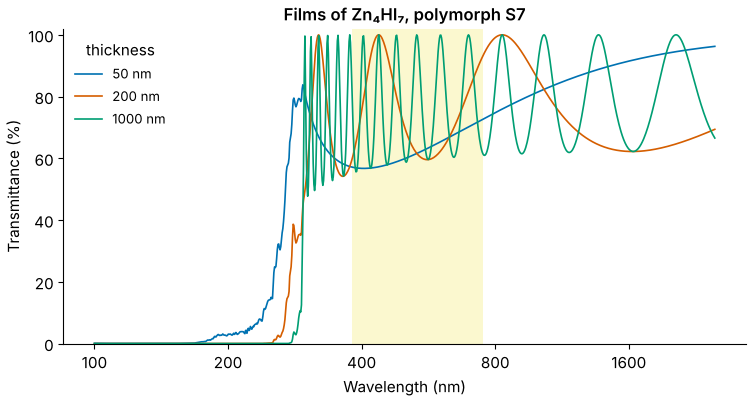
The transmittance of free-standing films of fine grains, with their interference fringes, moved up by 0.71 eV to HSE06's gap. Yellow marks the visible range.

#### Refractive index

Under the gap the principal indices are the roots of the tensor's eigenvalues, and the birefringence is the greatest less the least. The lattice's part, which lowers the index in the infrared, is left out.

| Wavelength (nm) | Least | Middle | Greatest | Mean | Birefringence |
| --- | --- | --- | --- | --- | --- |
| 355 | 2.243 | 2.289 | 2.353 | 2.295 | 0.110 |
| 405 | 2.167 | 2.215 | 2.268 | 2.217 | 0.101 |
| 486 | 2.105 | 2.153 | 2.198 | 2.152 | 0.093 |
| 589 | 2.066 | 2.114 | 2.155 | 2.112 | 0.088 |
| 656 | 2.052 | 2.099 | 2.138 | 2.096 | 0.086 |
| 1064 | 2.017 | 2.063 | 2.098 | 2.059 | 0.082 |
| 1550 | 2.006 | 2.052 | 2.086 | 2.048 | 0.080 |
| 2500 | 2.000 | 2.046 | 2.080 | 2.042 | 0.079 |
| 5000 | 1.998 | 2.043 | 2.077 | 2.039 | 0.079 |

The Abbe number is (n₅₈₉ − 1)/(n₄₈₆ − n₆₅₆) = 1.1116/0.05588 = 20. Infrared phonons and excitons, which are missing, would both lower it.

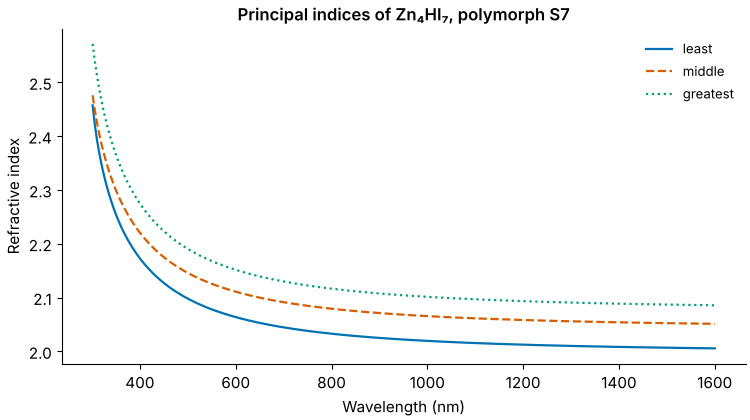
The three principal refractive indices where the crystal doesn't absorb by direct transitions, moved up by 0.71 eV to HSE06's gap. The lattice's part is left out.

Up to 3.16 eV the mean permittivity fits Sellmeier's form n² = 1.9519 + 2.2043 λ²/(λ² − 0.04202), with λ in µm, and misses by 4.0e-04 as a root mean square. From it come the group index, n − λ dn/dλ, and the dispersion of the group velocity, λ³/(2πc²) d²n/dλ². The lattice's part, which turns the dispersion negative in the infrared, is left out.

| Wavelength (nm) | Index | Group index | Dispersion (fs²/mm) |
| --- | --- | --- | --- |
| 405 | 2.217 | 2.677 | 1377 |
| 486 | 2.152 | 2.422 | 868 |
| 589 | 2.112 | 2.276 | 593 |
| 656 | 2.096 | 2.222 | 494 |
| 1064 | 2.059 | 2.102 | 253 |
| 1550 | 2.048 | 2.068 | 164 |
| 2500 | 2.042 | 2.050 | 98 |

#### Excitons

The gap is indirect, so this is the exciton between the two band edges, and not the one that light makes directly. The band structure's run gave the edges' curvatures along x, y and z, as inverse masses in units of the free electron's: 0.661, 0.724, 0.126 for holes and 1.428, 0.199, 1.281 for electrons. Their means are 0.504 and 0.969, so the reduced mass is μ = 1/(0.504 + 0.969) = 0.679. With the electronic permittivity ε = 4.16, the hydrogen model binds an exciton by 13.606 eV × μ/ε² = 535 meV, at a radius of 0.529 Å × ε/μ = 3.2 Å. That radius is under 8 Å, the least at which the model is trusted here, so the number only says that the exciton is tightly bound.

#### Error bars

Each value was found again from the coarser mesh's spectrum, and with the gap raised by its own error bar. Its error bar is the root of the sum of the two changes' squares. That covers the sampling of the Brillouin zone alone, and not along a₃, where both meshes have the same count. The last column has each value with r²SCAN+rVV10's own gap, and so shows how much it hangs on the functional. Neither covers excitons, local fields or the lattice's motion.

|  | Finer mesh | Coarser mesh | Gap raised by its error bar | ± | With no shift |
| --- | --- | --- | --- | --- | --- |
| Mean electronic permittivity after the shift | 4.156 | 4.157 | 4.153 | 0.003 | 4.492 |
| Least principal permittivity | 3.988 | 3.987 | 3.985 | 0.003 | 4.301 |
| Greatest principal permittivity | 4.309 | 4.310 | 4.306 | 0.003 | 4.670 |
| Mean index at 589 nm | 2.1116 | 2.1122 | 2.1107 | 0.0011 | 2.2240 |
| Birefringence at 589 nm without local fields | 0.0883 | 0.0888 | 0.0882 | 0.0005 | 0.1006 |
| Abbe number | 19.9 | 19.9 | 19.9 | 0.1 | 14.3 |
| Energy at which absorption first reaches 1 per µm (eV) | 4.224 | 4.231 | 4.231 | 0.010 | 3.512 |
| Absorption 0.5 eV above the least direct gap (1/µm) | 16.05 | 16.57 | 16.14 | 0.53 | 13.60 |
| Absorption 1 eV above the least direct gap (1/µm) | 41.68 | 42.77 | 41.64 | 1.10 | 35.58 |
| Reflectance at 589 nm (%) | 12.76 | 12.77 | 12.75 | 0.02 | 14.41 |

The error bar of HSE06's gaps is the 0.0067 eV between its two meshes, and covers the mesh alone.

#### Limits

The least gap is 0.12 eV under the least direct one, and absorption between the two, which needs a phonon, is left out.

HSE06's own direct gap is as low as 4.16 eV at its few points, so the single shift's 4.22 eV is too high.

The shift rests on HSE06. Another hybrid can give another gap, which the error bars don't cover.

The exciton's radius is too small for the hydrogen model, so its binding is only a rough size.

Local fields differ between the axes, so they can change the birefringence by far more than its error bar here. A self-consistent response to a field includes them, and this spectrum doesn't.



Further known sources of error: the limited number of empty bands.

## Carrier masses of Zn4HI7 (S7)

The bands are VASP's, in r²SCAN, with a Hubbard U where the polymorph has one.

The values are those of state S7, which stands for the polymorph.

### The bands

The cell, in Å, is the one relaxed in r²SCAN+rVV10, with 24 atoms. Tensors below are in its Cartesian frame, directions in square brackets are the nearest short multiples of its vectors, within 8°, and k-points are fractions of its reciprocal vectors.

```
    0.0000    -5.1917     0.0000
   -7.0103     2.5959    -0.0123
   -1.7987     2.5959   -22.2890
```

The density was found in r²SCAN without spin–orbit coupling, in VASP, with plane waves to 500 eV on a 5×5×5 mesh. rVV10, which serves the forces, is left out.

VASP printed these iterations, with the energy, its change and the residuals:

```
       N       E                     dE             d eps       ncg     rms          rms(c)
DAV:   1    -0.436211145597E+03   -0.43621E+03   -0.44983E+00 14880   0.192E+01    0.466E+00
DAV:   2    -0.436165886986E+03    0.45259E-01   -0.50139E-01 15120   0.107E+01    0.299E+00
DAV:   3    -0.436166074192E+03   -0.18721E-03   -0.13107E-01 14040   0.464E+00    0.576E-01
DAV:   4    -0.436166909745E+03   -0.83555E-03   -0.31374E-02 14280   0.446E+00    0.295E-01
DAV:   5    -0.436167024333E+03   -0.11459E-03   -0.42794E-03 15410   0.126E+00    0.304E-01
DAV:   6    -0.436167070672E+03   -0.46339E-04   -0.10850E-03 11980   0.517E-01    0.186E-01
DAV:   7    -0.436167083395E+03   -0.12723E-04   -0.97794E-04 14430   0.535E-01    0.724E-02
DAV:   8    -0.436167136355E+03   -0.52959E-04   -0.33606E-04  9020   0.314E-01    0.252E-02
DAV:   9    -0.436167133910E+03    0.24446E-05   -0.71983E-05  7300   0.120E-01    0.172E-02
DAV:  10    -0.436167142772E+03   -0.88619E-05   -0.40147E-05  6620   0.215E-01    0.668E-03
DAV:  11    -0.436167151826E+03   -0.90543E-05   -0.23749E-05  6420   0.884E-02    0.465E-03
DAV:  12    -0.436167152905E+03   -0.10787E-05   -0.18303E-05  6270   0.481E-02
   1 F= -.43616715E+03 E0= -.43616715E+03  d E =-.154964E-11
```

Transport needs the bands' slopes within a few kT of each edge, which a uniform mesh smooths over where a valley is narrow. So the levels were found on an 8×8×8 mesh. No band bends sharply enough near an edge to need a finer spacing there. The mesh has 150 distinct k-points. 17 valence and 8 conduction bands come within 1.2 eV of the edges, and BoltzTraP2 fitted each by a Fourier series that reaches 329 Å in real space. The density, the levels and the fit took 1579 s on 60 CPUs (Intel Xeon).

These are the levels in eV that VASP returned at those k-points, beginning with the nearest to either edge. V1 is the highest valence level and C1 the lowest conduction level.

| k | V3 | V2 | V1 | C1 | C2 | C3 |
| --- | --- | --- | --- | --- | --- | --- |
| (0, 0.5, 0) | 1.0392 | 1.0451 | 1.1345 | 4.8731 | 5.0027 | 5.1594 |
| (0, 0, 0.5) | 1.1948 | 1.4180 | 1.4659 | 5.0271 | 5.1307 | 5.4299 |
| (0, 0, 0.375) | 1.2073 | 1.4181 | 1.4653 | 5.0376 | 5.1307 | 5.4237 |
| (0, 0, 0.25) | 1.2245 | 1.4184 | 1.4638 | 5.0668 | 5.1313 | 5.3855 |
| (0, 0, 0.125) | 1.2360 | 1.4188 | 1.4623 | 5.1040 | 5.1364 | 5.3197 |
| (0, 0, 0) | 1.2399 | 1.4190 | 1.4617 | 5.1174 | 5.1502 | 5.2826 |
| (0, 0.5, 0.125) | 1.0267 | 1.0616 | 1.1351 | 4.8792 | 5.0024 | 5.1404 |
| (0, 0.5, 0.25) | 1.0166 | 1.0797 | 1.1359 | 4.8961 | 5.0008 | 5.1026 |
| (0, 0.125, 0.5) | 1.1973 | 1.3412 | 1.4348 | 5.0703 | 5.1174 | 5.4230 |
| (0, 0.125, −0.375) | 1.1931 | 1.3382 | 1.4346 | 5.0697 | 5.1223 | 5.4121 |
| (0, 0.125, 0.375) | 1.2070 | 1.3417 | 1.4342 | 5.0834 | 5.1131 | 5.4264 |
| (0.125, 0, 0.375) | 1.2005 | 1.3588 | 1.4339 | 4.9948 | 5.1347 | 5.4486 |
| (0.125, 0, 0.5) | 1.1972 | 1.3576 | 1.4339 | 4.9953 | 5.1346 | 5.4502 |
| (0.125, 0, 0.25) | 1.2067 | 1.3579 | 1.4337 | 4.9872 | 5.1471 | 5.4463 |
| (0.125, 0, −0.375) | 1.2000 | 1.3548 | 1.4337 | 4.9882 | 5.1469 | 5.4505 |
| (0, 0.125, −0.25) | 1.2028 | 1.3341 | 1.4336 | 5.0781 | 5.1306 | 5.3883 |
| (0.125, 0, −0.25) | 1.2079 | 1.3518 | 1.4335 | 4.9792 | 5.1633 | 5.4484 |
| (0.125, 0, 0.125) | 1.2131 | 1.3552 | 1.4334 | 4.9783 | 5.1633 | 5.4437 |
| (0.125, 0, 0) | 1.2168 | 1.3521 | 1.4333 | 4.9730 | 5.1743 | 5.4426 |
| (0.125, 0, −0.125) | 1.2150 | 1.3507 | 1.4333 | 4.9733 | 5.1744 | 5.4446 |
| (0, 0.125, 0.25) | 1.2171 | 1.3395 | 1.4331 | 5.0976 | 5.1185 | 5.4205 |
| (0, 0.125, −0.125) | 1.2181 | 1.3311 | 1.4326 | 5.0864 | 5.1465 | 5.3599 |
| (0, 0.125, 0.125) | 1.2247 | 1.3353 | 1.4321 | 5.0956 | 5.1435 | 5.3795 |
| (0, 0.125, 0) | 1.2261 | 1.3316 | 1.4319 | 5.0914 | 5.1571 | 5.3503 |
| (0.125, 0.375, −0.25) | 1.0426 | 1.1007 | 1.2138 | 4.9077 | 5.0433 | 5.1495 |
| (0.125, 0.375, −0.125) | 1.0514 | 1.0921 | 1.2140 | 4.9082 | 5.0322 | 5.1656 |
| (0.125, 0.375, −0.375) | 1.0351 | 1.1058 | 1.2139 | 4.9139 | 5.0532 | 5.1207 |
| (0.125, 0.125, 0) | 1.1652 | 1.2394 | 1.4247 | 4.9993 | 5.1660 | 5.3717 |
| (0.125, 0.125, 0.125) | 1.1662 | 1.2449 | 1.4247 | 5.0047 | 5.1586 | 5.3710 |
| (0.125, 0.125, 0.25) | 1.1587 | 1.2542 | 1.4246 | 5.0108 | 5.1528 | 5.3670 |
| (0.125, 0.125, −0.125) | 1.1517 | 1.2428 | 1.4244 | 4.9973 | 5.1709 | 5.3681 |
| (0.125, 0.125, 0.375) | 1.1487 | 1.2609 | 1.4243 | 5.0135 | 5.1523 | 5.3616 |
| (0.125, 0.125, −0.25) | 1.1351 | 1.2512 | 1.4241 | 4.9996 | 5.1710 | 5.3622 |
| (0.125, 0.125, 0.5) | 1.1386 | 1.2626 | 1.4240 | 5.0109 | 5.1578 | 5.3577 |
| (0.125, 0.125, −0.375) | 1.1313 | 1.2589 | 1.4239 | 5.0050 | 5.1657 | 5.3577 |
| (0.125, 0.375, 0) | 1.0612 | 1.0816 | 1.2144 | 4.9160 | 5.0212 | 5.1606 |
| (0, 0.5, 0.375) | 1.0104 | 1.0930 | 1.1358 | 4.9192 | 4.9962 | 5.0679 |
| (0.125, 0.375, 0.5) | 1.0354 | 1.1059 | 1.2141 | 4.9242 | 5.0538 | 5.0987 |
| (0.25, 0.125, 0.375) | 1.0726 | 1.2171 | 1.4145 | 4.9967 | 5.1862 | 5.2919 |
| (0.25, 0, 0.5) | 1.1460 | 1.2660 | 1.4143 | 4.9581 | 5.1989 | 5.4201 |
| (0.25, 0, −0.375) | 1.1497 | 1.2616 | 1.4143 | 4.9574 | 5.2022 | 5.4216 |
| (0.25, 0.125, 0.5) | 1.0708 | 1.2172 | 1.4141 | 4.9933 | 5.1987 | 5.2873 |
| (0.25, 0.125, 0.25) | 1.0864 | 1.2151 | 1.4140 | 5.0011 | 5.1760 | 5.2931 |
| (0.25, 0, −0.25) | 1.1523 | 1.2620 | 1.4134 | 4.9591 | 5.1959 | 5.4305 |
| (0.25, 0, 0.375) | 1.1424 | 1.2723 | 1.4133 | 4.9608 | 5.1885 | 5.4241 |
| (0.25, 0.125, −0.375) | 1.0744 | 1.2156 | 1.4129 | 4.9925 | 5.2073 | 5.2806 |
| (0.25, 0.125, 0.125) | 1.1021 | 1.2116 | 1.4128 | 5.0038 | 5.1728 | 5.2915 |
| (0.25, 0, −0.125) | 1.1535 | 1.2668 | 1.4120 | 4.9624 | 5.1844 | 5.4401 |
| (0.25, 0, 0.25) | 1.1426 | 1.2768 | 1.4119 | 4.9641 | 5.1776 | 5.4299 |
| (0.25, 0.125, 0) | 1.1073 | 1.2093 | 1.4116 | 5.0028 | 5.1790 | 5.2877 |
| (0.25, 0.125, −0.25) | 1.0853 | 1.2129 | 1.4116 | 4.9948 | 5.2050 | 5.2782 |
| (0.25, 0.125, −0.125) | 1.0997 | 1.2101 | 1.4111 | 4.9990 | 5.1923 | 5.2822 |
| (0.25, 0, 0) | 1.1519 | 1.2729 | 1.4110 | 4.9653 | 5.1747 | 5.4413 |
| (0.25, 0, 0.125) | 1.1472 | 1.2770 | 1.4110 | 4.9660 | 5.1720 | 5.4363 |
| (0.125, 0.375, 0.125) | 1.0680 | 1.0762 | 1.2147 | 4.9284 | 5.0131 | 5.1427 |
| (0.25, 0.375, 0.375) | 1.0713 | 1.1972 | 1.2509 | 4.9286 | 5.1576 | 5.2701 |
| (0, 0.375, −0.125) | 1.0599 | 1.1158 | 1.2246 | 4.9295 | 5.0445 | 5.1824 |
| (0.375, 0, −0.25) | 1.1196 | 1.1863 | 1.4074 | 5.0683 | 5.2122 | 5.3225 |
| (0.25, 0.375, 0.25) | 1.0841 | 1.1972 | 1.2507 | 4.9318 | 5.1550 | 5.2652 |
| (0.375, 0, −0.375) | 1.1189 | 1.1779 | 1.4070 | 5.0662 | 5.2055 | 5.3259 |
| (0.375, 0, −0.125) | 1.1255 | 1.1903 | 1.4059 | 5.0685 | 5.2104 | 5.3346 |
| (0, 0.5, 0.5) | 1.0084 | 1.0981 | 1.1354 | 4.9332 | 4.9908 | 5.0535 |
| (0.375, 0, 0.5) | 1.1245 | 1.1699 | 1.4049 | 5.0633 | 5.1966 | 5.3375 |
| (0.125, 0.375, 0.375) | 1.0451 | 1.1002 | 1.2144 | 4.9344 | 5.0335 | 5.1038 |
| (0, 0.375, 0) | 1.0542 | 1.1153 | 1.2241 | 4.9354 | 5.0379 | 5.1709 |
| (0, 0.375, −0.25) | 1.0738 | 1.1154 | 1.2256 | 4.9355 | 5.0505 | 5.1659 |
| (0.375, 0, 0) | 1.1329 | 1.1869 | 1.4033 | 5.0668 | 5.2022 | 5.3555 |
| (0.375, 0, 0.375) | 1.1332 | 1.1655 | 1.4023 | 5.0614 | 5.1911 | 5.3500 |
| (0.125, 0.375, 0.25) | 1.0571 | 1.0891 | 1.2147 | 4.9373 | 5.0153 | 5.1218 |
| (0.5, 0, 0.5) | 1.1252 | 1.1610 | 1.4016 | 5.1090 | 5.2419 | 5.2831 |
| (0.375, 0, 0.125) | 1.1393 | 1.1770 | 1.4012 | 5.0640 | 5.1944 | 5.3659 |
| (0.5, 0, 0.375) | 1.1241 | 1.1575 | 1.4011 | 5.1161 | 5.2423 | 5.2842 |
| (0.375, 0, 0.25) | 1.1405 | 1.1671 | 1.4007 | 5.0617 | 5.1904 | 5.3607 |
| (0.5, 0, 0.25) | 1.1213 | 1.1481 | 1.4001 | 5.1349 | 5.2436 | 5.2891 |
| (0.5, 0, 0.125) | 1.1185 | 1.1370 | 1.3990 | 5.1559 | 5.2453 | 5.3032 |
| (0.25, 0.375, 0.125) | 1.0941 | 1.1972 | 1.2504 | 4.9401 | 5.1482 | 5.2542 |
| (0.5, 0, 0) | 1.1172 | 1.1316 | 1.3986 | 5.1654 | 5.2462 | 5.3292 |
| (0.375, 0.125, −0.375) | 1.1162 | 1.1505 | 1.3925 | 5.0994 | 5.1877 | 5.3303 |
| (0.375, 0.125, −0.25) | 1.1096 | 1.1609 | 1.3924 | 5.1294 | 5.1718 | 5.3048 |
| (0.375, 0.125, 0.5) | 1.1249 | 1.1502 | 1.3910 | 5.0772 | 5.2013 | 5.3538 |
| (0.375, 0.125, −0.125) | 1.1120 | 1.1729 | 1.3908 | 5.1329 | 5.1834 | 5.2868 |
| (0.25, 0.375, 0) | 1.0999 | 1.1973 | 1.2502 | 4.9492 | 5.1404 | 5.2440 |
| (0.25, −0.125, 0.375) | 1.1456 | 1.3119 | 1.3774 | 4.9496 | 5.1811 | 5.5066 |
| (0.25, −0.125, 0.25) | 1.1461 | 1.3121 | 1.3779 | 4.9499 | 5.1799 | 5.4967 |
| (0.375, 0.125, 0.375) | 1.1298 | 1.1619 | 1.3888 | 5.0679 | 5.2106 | 5.3674 |
| (0.375, 0.125, 0) | 1.1232 | 1.1808 | 1.3886 | 5.1094 | 5.2119 | 5.2898 |
| (0.25, −0.125, 0.125) | 1.1457 | 1.3129 | 1.3789 | 4.9505 | 5.1768 | 5.4914 |
| (0, 0.375, −0.375) | 1.0797 | 1.1170 | 1.2264 | 4.9513 | 5.0563 | 5.1287 |
| (0.25, −0.125, 0) | 1.1438 | 1.3142 | 1.3797 | 4.9513 | 5.1736 | 5.4901 |
| (0.25, −0.125, −0.125) | 1.1427 | 1.3148 | 1.3799 | 4.9516 | 5.1722 | 5.4902 |
| (0.375, 0.125, 0.25) | 1.1314 | 1.1746 | 1.3872 | 5.0718 | 5.2167 | 5.3585 |
| (0.375, 0.125, 0.125) | 1.1296 | 1.1816 | 1.3870 | 5.0868 | 5.2196 | 5.3224 |
| (0.25, 0.375, −0.125) | 1.1017 | 1.1973 | 1.2501 | 4.9532 | 5.1369 | 5.2401 |
| (0, 0.375, 0.125) | 1.0603 | 1.1159 | 1.2244 | 4.9537 | 5.0291 | 5.1452 |
| (0.5, 0.125, −0.375) | 1.1296 | 1.1988 | 1.3755 | 5.1215 | 5.2572 | 5.3416 |
| (0.5, 0.125, 0.5) | 1.1258 | 1.2015 | 1.3748 | 5.1138 | 5.2613 | 5.3583 |
| (0.5, 0.125, −0.25) | 1.1283 | 1.1958 | 1.3743 | 5.1431 | 5.2505 | 5.3228 |
| (0.5, 0.125, 0.375) | 1.1190 | 1.2022 | 1.3727 | 5.1212 | 5.2605 | 5.3717 |
| (0.5, 0.125, −0.125) | 1.1226 | 1.1944 | 1.3720 | 5.1712 | 5.2433 | 5.3083 |
| (0.375, −0.25, 0.125) | 1.1141 | 1.2466 | 1.3707 | 5.0777 | 5.1873 | 5.4346 |
| (0.5, 0.125, 0.25) | 1.1134 | 1.2006 | 1.3704 | 5.1410 | 5.2550 | 5.3758 |
| (0.375, −0.25, 0) | 1.1119 | 1.2550 | 1.3702 | 5.0778 | 5.1899 | 5.4390 |
| (0.375, −0.25, 0.25) | 1.1161 | 1.2402 | 1.3702 | 5.0795 | 5.1829 | 5.4266 |
| (0.5, 0.125, 0) | 1.1159 | 1.1952 | 1.3700 | 5.1842 | 5.2400 | 5.3152 |
| (0.5, 0.125, 0.125) | 1.1123 | 1.1977 | 1.3693 | 5.1669 | 5.2468 | 5.3486 |
| (0.375, −0.25, 0.375) | 1.1239 | 1.2387 | 1.3692 | 5.0821 | 5.1795 | 5.4189 |
| (0.375, −0.25, −0.125) | 1.1055 | 1.2614 | 1.3688 | 5.0797 | 5.1891 | 5.4362 |
| (0.375, −0.25, 0.5) | 1.1291 | 1.2439 | 1.3682 | 5.0840 | 5.1790 | 5.4155 |
| (0.375, −0.25, −0.25) | 1.1111 | 1.2612 | 1.3677 | 5.0822 | 5.1857 | 5.4274 |
| (0.375, −0.25, −0.375) | 1.1240 | 1.2537 | 1.3676 | 5.0840 | 5.1815 | 5.4188 |
| (0, 0.375, 0.5) | 1.0748 | 1.1212 | 1.2264 | 4.9732 | 5.0539 | 5.0951 |
| (0.125, 0.25, −0.25) | 1.0632 | 1.1660 | 1.3385 | 4.9785 | 5.1115 | 5.2142 |
| (0.25, 0.25, 0.375) | 1.0778 | 1.1545 | 1.3453 | 4.9800 | 5.1617 | 5.2340 |
| (0.25, 0.25, 0.5) | 1.0684 | 1.1615 | 1.3451 | 4.9815 | 5.1603 | 5.2358 |
| (0.125, 0.25, −0.375) | 1.0681 | 1.1716 | 1.3386 | 4.9816 | 5.1211 | 5.1978 |
| (0.125, 0.25, −0.125) | 1.0692 | 1.1557 | 1.3388 | 4.9822 | 5.1014 | 5.2146 |
| (0, 0.375, 0.25) | 1.0631 | 1.1196 | 1.2250 | 4.9832 | 5.0161 | 5.1181 |
| (0.25, 0.25, 0.25) | 1.0850 | 1.1491 | 1.3446 | 4.9881 | 5.1381 | 5.2489 |
| (0.125, 0.25, 0.5) | 1.0753 | 1.1713 | 1.3389 | 4.9901 | 5.1271 | 5.1735 |
| (0, 0.25, 0.5) | 1.1551 | 1.2143 | 1.3484 | 5.0501 | 5.1209 | 5.2497 |
| (0, 0.25, −0.375) | 1.1433 | 1.2163 | 1.3482 | 5.0410 | 5.1204 | 5.2577 |
| (0, 0.25, 0.375) | 1.1653 | 1.2074 | 1.3481 | 5.0529 | 5.1217 | 5.2519 |
| (0, 0.25, 0.25) | 1.1746 | 1.1953 | 1.3476 | 5.0464 | 5.1242 | 5.2631 |
| (0, 0.25, −0.25) | 1.1321 | 1.2138 | 1.3476 | 5.0315 | 5.1212 | 5.2692 |
| (0, 0.25, 0.125) | 1.1745 | 1.1878 | 1.3470 | 5.0356 | 5.1270 | 5.2745 |
| (0, 0.25, −0.125) | 1.1330 | 1.2072 | 1.3470 | 5.0262 | 5.1242 | 5.2776 |
| (0.125, 0.25, 0) | 1.0893 | 1.1440 | 1.3392 | 4.9921 | 5.0919 | 5.2037 |
| (0.25, 0.25, −0.375) | 1.0660 | 1.1663 | 1.3440 | 4.9922 | 5.1356 | 5.2522 |
| (0, 0.25, 0) | 1.1529 | 1.1977 | 1.3468 | 5.0276 | 5.1270 | 5.2797 |
| (0.25, 0.25, 0.125) | 1.0794 | 1.1508 | 1.3434 | 5.0052 | 5.1067 | 5.2647 |
| (0, 0.375, 0.375) | 1.0669 | 1.1226 | 1.2258 | 4.9959 | 5.0219 | 5.0975 |
| (0.25, 0.25, −0.25) | 1.0683 | 1.1674 | 1.3427 | 5.0103 | 5.1037 | 5.2676 |
| (0.25, 0.25, 0) | 1.0710 | 1.1578 | 1.3423 | 5.0273 | 5.0773 | 5.2745 |
| (0.25, 0.25, −0.125) | 1.0704 | 1.1643 | 1.3420 | 5.0311 | 5.0745 | 5.2757 |
| (0.125, 0.25, 0.125) | 1.1024 | 1.1401 | 1.3396 | 5.0036 | 5.0876 | 5.1886 |
| (0.125, 0.25, 0.25) | 1.0960 | 1.1518 | 1.3396 | 5.0073 | 5.0965 | 5.1738 |
| (0.125, 0.25, 0.375) | 1.0847 | 1.1643 | 1.3394 | 5.0006 | 5.1171 | 5.1642 |
| (0.5, 0.25, −0.25) | 1.1364 | 1.2443 | 1.3327 | 5.1592 | 5.2531 | 5.4123 |
| (0.5, 0.25, −0.375) | 1.1305 | 1.2479 | 1.3303 | 5.1604 | 5.2593 | 5.3825 |
| (0.375, 0.25, −0.375) | 1.1243 | 1.2130 | 1.3262 | 5.0520 | 5.2881 | 5.3668 |
| (0.375, 0.25, −0.25) | 1.1297 | 1.2137 | 1.3258 | 5.0651 | 5.2808 | 5.3533 |
| (0.375, 0.25, 0.5) | 1.1175 | 1.2171 | 1.3253 | 5.0419 | 5.2756 | 5.3918 |
| (0.375, 0.25, −0.125) | 1.1294 | 1.2190 | 1.3244 | 5.0726 | 5.2640 | 5.3493 |
| (0.5, 0.25, 0) | 1.1159 | 1.2566 | 1.3239 | 5.1664 | 5.2658 | 5.3601 |
| (0.375, 0.25, 0.375) | 1.1188 | 1.2228 | 1.3238 | 5.0395 | 5.2588 | 5.4062 |
| (0.375, 0.25, 0) | 1.1269 | 1.2251 | 1.3228 | 5.0686 | 5.2521 | 5.3566 |
| (0.375, 0.25, 0.25) | 1.1233 | 1.2272 | 1.3223 | 5.0455 | 5.2479 | 5.3985 |
| (0.375, 0.25, 0.125) | 1.1255 | 1.2283 | 1.3219 | 5.0570 | 5.2461 | 5.3769 |
| (0.5, 0.25, 0.125) | 1.0987 | 1.2658 | 1.3161 | 5.1790 | 5.2531 | 5.3623 |
| (0.5, 0.25, 0.25) | 1.0856 | 1.2703 | 1.3120 | 5.1886 | 5.2404 | 5.3686 |

BoltzTraP2 returned 1.4659 eV for the valence band's top and 4.8732 eV for the conduction band's bottom. Their difference is a gap of 3.407 eV, against 3.375 eV in the run that relaxed the cell, which had rVV10 and other settings. A semilocal gap is too narrow, and a hybrid functional widens it by mixing in exact exchange. In separate runs in our DFT code, the dielectric-dependent hybrid of r²SCAN made this state's gap 1.623 eV wider than r²SCAN did, so for transport the two sides were moved that much further apart. That matters only for carriers that heat excites across it, and leaves the masses as they are.

A series can swing between its points, so 40 further k-points beside the edges were calculated and kept out of the fit:

| k | V1 calculated | V1 fitted | C1 calculated | C1 fitted |
| --- | --- | --- | --- | --- |
| (0.004, −0.013, −0.009) | 1.4614 | 1.4614 | 5.1169 | 5.1168 |
| (−0.02, 0.013, 0.034) | 1.4604 | 1.4605 | 5.1063 | 5.1099 |
| (−0.012, 0.036, −0.023) | 1.4597 | 1.4596 | 5.1101 | 5.1106 |
| (−0.051, 0.095, 0.08) | 1.4511 | 1.4492 | 5.0650 | 5.0724 |
| (0.004, −0.013, 0.116) | 1.4620 | 1.4620 | 5.1036 | 5.1039 |
| (−0.02, 0.013, 0.159) | 1.4612 | 1.4613 | 5.0928 | 5.0923 |
| (−0.012, 0.036, 0.102) | 1.4599 | 1.4598 | 5.1105 | 5.1070 |
| (−0.051, 0.095, 0.205) | 1.4514 | 1.4498 | 5.0670 | 5.0680 |
| (0.004, −0.013, 0.241) | 1.4635 | 1.4635 | 5.0679 | 5.0679 |
| (−0.02, 0.013, 0.284) | 1.4627 | 1.4629 | 5.0612 | 5.0586 |
| (−0.012, 0.036, 0.227) | 1.4611 | 1.4610 | 5.0819 | 5.0806 |
| (−0.051, 0.095, 0.33) | 1.4521 | 1.4508 | 5.0685 | 5.0566 |
| (0.004, −0.013, 0.366) | 1.4650 | 1.4650 | 5.0386 | 5.0386 |
| (−0.02, 0.013, 0.409) | 1.4639 | 1.4642 | 5.0370 | 5.0342 |
| (−0.012, 0.036, 0.352) | 1.4626 | 1.4626 | 5.0492 | 5.0501 |
| (−0.051, 0.095, 0.455) | 1.4529 | 1.4516 | 5.0660 | 5.0452 |
| (0.004, −0.013, 0.491) | 1.4656 | 1.4656 | 5.0277 | 5.0278 |
| (−0.02, 0.013, −0.466) | 1.4643 | 1.4645 | 5.0307 | 5.0278 |
| (−0.012, 0.036, 0.477) | 1.4635 | 1.4634 | 5.0328 | 5.0336 |
| (−0.051, 0.095, −0.42) | 1.4532 | 1.4518 | 5.0611 | 5.0408 |
| (0.004, 0.488, −0.009) | 1.1355 | 1.1355 | 4.8736 | 4.8736 |
| (−0.02, −0.487, 0.034) | 1.1359 | 1.1366 | 4.8738 | 4.8739 |
| (−0.012, −0.464, −0.023) | 1.1425 | 1.1420 | 4.8787 | 4.8793 |
| (−0.051, −0.405, 0.08) | 1.1803 | 1.1790 | 4.8956 | 4.8968 |
| (0.004, 0.488, 0.116) | 1.1359 | 1.1360 | 4.8803 | 4.8807 |
| (−0.02, −0.487, 0.159) | 1.1366 | 1.1373 | 4.8816 | 4.8818 |
| (−0.012, −0.464, 0.102) | 1.1433 | 1.1423 | 4.8782 | 4.8780 |
| (−0.051, −0.405, 0.205) | 1.1809 | 1.1794 | 4.8981 | 4.8988 |
| (0.004, 0.488, 0.241) | 1.1366 | 1.1368 | 4.8978 | 4.8983 |
| (−0.02, −0.487, 0.284) | 1.1374 | 1.1379 | 4.8996 | 4.9001 |
| (−0.012, −0.464, 0.227) | 1.1445 | 1.1432 | 4.8894 | 4.8893 |
| (−0.051, −0.405, 0.33) | 1.1816 | 1.1799 | 4.9109 | 4.9124 |
| (0.129, 0.363, −0.259) | 1.2267 | 1.2248 | 4.9135 | 4.9136 |
| (0.105, 0.388, −0.216) | 1.1983 | 1.1993 | 4.9012 | 4.9012 |
| (0.113, 0.411, −0.273) | 1.1816 | 1.1881 | 4.8985 | 4.8983 |
| (0.074, 0.47, −0.17) | 1.1519 | 1.1586 | 4.8867 | 4.8879 |
| (0.129, 0.363, −0.134) | 1.2268 | 1.2250 | 4.9149 | 4.9150 |
| (0.105, 0.388, −0.091) | 1.1984 | 1.1995 | 4.9014 | 4.9017 |
| (0.113, 0.411, −0.148) | 1.1817 | 1.1881 | 4.8933 | 4.8930 |
| (0.074, 0.47, −0.045) | 1.1516 | 1.1585 | 4.8800 | 4.8807 |

Over all the bands, weighted by how near each level is to its edge, the root mean square miss is 2.7 meV. The series doesn't overshoot the calculated edges.

### Valleys and band edges

A valley is a minimum of a band's distance from the gap. Minima with a barrier of under 15 meV between them count as one valley, which is placed at a point of symmetry if it holds one, and its depth is that of its lowest point. These lie within 0.3 eV of their edge. Copies are those that symmetry makes, less any that are joined in that way, and more copies or bands hold more carriers at the same energy.

| Carriers | k | Depth (eV) | Copies | Bands |
| --- | --- | --- | --- | --- |
| holes | (0, 0, 0.5) | 0.000 | 1 | 1 |
| holes | (0, 0, 0) | 0.047 | 1 | 1 |
| holes | (0, 0, 0) | 0.226 | 1 | 1 |
| holes | (0, 0, 0.5) | 0.292 | 1 | 1 |
| electrons | (0, 0.5, 0) | 0.000 | 1 | 1 |
| electrons | (0.194, −0.097, −0.097) | 0.059 | 2 | 1 |
| electrons | (0, 0.5, 0.5) | 0.118 | 1 | 1 |
| electrons | (0, 0.5, 0.5) | 0.180 | 1 | 1 |

The highest valence band is 0.33 eV wide among the calculated points, and the lowest conduction band 0.32 eV.

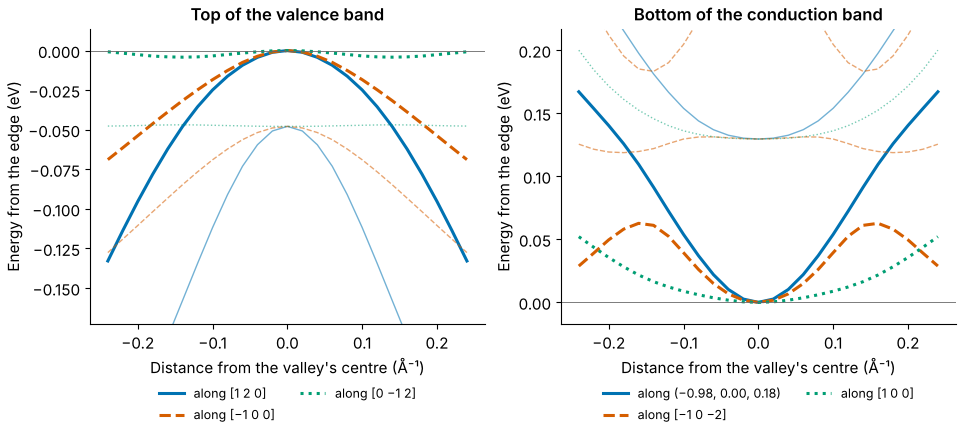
The interpolated bands of Zn4HI7 (S7) near each edge, in r²SCAN, along the three principal axes of that side's conductivity. Thick lines are the band at the edge, and thin ones any of the next three that come into view. The two panels have their own scales.

The band at the holes' edge, in eV from that edge, through k = (0, 0, 0.5):

| Distance (Å⁻¹) | Along [1 2 0] | Along [−1 0 0] | Along [0 −1 2] |
| --- | --- | --- | --- |
| −0.24 | −0.1329 | −0.0689 | −0.0008 |
| −0.22 | −0.1137 | −0.0614 | −0.0017 |
| −0.20 | −0.0953 | −0.0538 | −0.0026 |
| −0.18 | −0.0781 | −0.0462 | −0.0035 |
| −0.16 | −0.0622 | −0.0388 | −0.0040 |
| −0.14 | −0.0479 | −0.0316 | −0.0042 |
| −0.12 | −0.0355 | −0.0248 | −0.0040 |
| −0.10 | −0.0249 | −0.0184 | −0.0034 |
| −0.08 | −0.0162 | −0.0126 | −0.0025 |
| −0.06 | −0.0093 | −0.0075 | −0.0016 |
| −0.04 | −0.0043 | −0.0036 | −0.0008 |
| −0.02 | −0.0011 | −0.0009 | −0.0002 |
| 0.00 | 0.0000 | 0.0000 | 0.0000 |
| 0.02 | −0.0011 | −0.0009 | −0.0002 |
| 0.04 | −0.0043 | −0.0036 | −0.0008 |
| 0.06 | −0.0093 | −0.0075 | −0.0016 |
| 0.08 | −0.0162 | −0.0126 | −0.0025 |
| 0.10 | −0.0249 | −0.0184 | −0.0034 |
| 0.12 | −0.0355 | −0.0248 | −0.0040 |
| 0.14 | −0.0479 | −0.0316 | −0.0042 |
| 0.16 | −0.0622 | −0.0388 | −0.0040 |
| 0.18 | −0.0781 | −0.0462 | −0.0035 |
| 0.20 | −0.0953 | −0.0538 | −0.0026 |
| 0.22 | −0.1137 | −0.0614 | −0.0017 |
| 0.24 | −0.1329 | −0.0689 | −0.0008 |

Its rise is its mean move away from the gap at ±0.04 Å⁻¹, and a parabola has m/mₑ = 3.81 eV Å² × k² over that rise. These masses are the fitted series' at this one point, and the next section's average over all the warm carriers. A rise that is smaller than the fit's miss of 2.7 meV gives only a rough one.

| Along | Rise (meV) | Mass (mₑ) |
| --- | --- | --- |
| [1 2 0] | 4.30 | 1.4 |
| [−1 0 0] | 3.60 | 1.7 |
| [0 −1 2] | 0.80 | 7.6 |

The band at the electrons' edge, in eV from that edge, through k = (0, 0.5, 0):

| Distance (Å⁻¹) | Along (−0.98, 0.00, 0.18) | Along [−1 0 −2] | Along [1 0 0] |
| --- | --- | --- | --- |
| −0.24 | 0.1670 | 0.0287 | 0.0520 |
| −0.22 | 0.1537 | 0.0390 | 0.0436 |
| −0.20 | 0.1402 | 0.0495 | 0.0355 |
| −0.18 | 0.1257 | 0.0580 | 0.0281 |
| −0.16 | 0.1094 | 0.0626 | 0.0216 |
| −0.14 | 0.0912 | 0.0610 | 0.0163 |
| −0.12 | 0.0722 | 0.0523 | 0.0121 |
| −0.10 | 0.0538 | 0.0393 | 0.0087 |
| −0.08 | 0.0369 | 0.0260 | 0.0059 |
| −0.06 | 0.0219 | 0.0148 | 0.0035 |
| −0.04 | 0.0101 | 0.0066 | 0.0016 |
| −0.02 | 0.0025 | 0.0016 | 0.0003 |
| 0.00 | −0.0001 | −0.0001 | −0.0001 |
| 0.02 | 0.0025 | 0.0016 | 0.0003 |
| 0.04 | 0.0101 | 0.0066 | 0.0016 |
| 0.06 | 0.0219 | 0.0148 | 0.0035 |
| 0.08 | 0.0369 | 0.0260 | 0.0059 |
| 0.10 | 0.0538 | 0.0393 | 0.0087 |
| 0.12 | 0.0722 | 0.0523 | 0.0121 |
| 0.14 | 0.0912 | 0.0610 | 0.0163 |
| 0.16 | 0.1094 | 0.0626 | 0.0216 |
| 0.18 | 0.1257 | 0.0580 | 0.0281 |
| 0.20 | 0.1402 | 0.0495 | 0.0355 |
| 0.22 | 0.1537 | 0.0390 | 0.0436 |
| 0.24 | 0.1670 | 0.0287 | 0.0520 |

Its rises and masses are found in the same way. A rise that is smaller than the fit's miss gives only a rough mass.

| Along | Rise (meV) | Mass (mₑ) |
| --- | --- | --- |
| (−0.98, 0.00, 0.18) | 10.20 | 0.60 |
| [−1 0 −2] | 6.70 | 0.91 |
| [1 0 0] | 1.70 | 3.6 |

### Effective masses

The mass that counts for conduction averages over every valley and band that the carriers occupy. With one time τ between collisions, σ = ne²τ/m, so the calculated σ/τ and n give the tensor 1/m without any knowledge of τ.

For holes at 300 K, BoltzTraP2 returned these densities and conductivities, with σ/τ in 10¹⁶ S/(m s):

| Fermi level into the band (eV) | Holes per cm³ | xx | xy | xz | yy | yz | zz |
| --- | --- | --- | --- | --- | --- | --- | --- |
| −0.250 | 1.41×10¹⁶ | 0.0209 | 0.0000 | 0.0000 | 0.0056 | 0.0000 | 0.0001 |
| −0.230 | 3.05×10¹⁶ | 0.0453 | 0.0000 | 0.0001 | 0.0121 | 0.0000 | 0.0003 |
| −0.210 | 6.61×10¹⁶ | 0.0982 | 0.0000 | 0.0002 | 0.0263 | 0.0000 | 0.0006 |
| −0.190 | 1.43×10¹⁷ | 0.2129 | 0.0000 | 0.0004 | 0.0571 | 0.0000 | 0.0013 |
| −0.170 | 3.11×10¹⁷ | 0.4613 | 0.0000 | 0.0008 | 0.1237 | 0.0000 | 0.0029 |
| −0.150 | 6.73×10¹⁷ | 0.9996 | 0.0000 | 0.0017 | 0.2680 | 0.0000 | 0.0062 |
| −0.130 | 1.46×10¹⁸ | 2.1646 | −0.0001 | 0.0037 | 0.5799 | 0.0000 | 0.0135 |
| −0.110 | 3.15×10¹⁸ | 4.6822 | −0.0001 | 0.0079 | 1.2525 | 0.0000 | 0.0291 |
| −0.090 | 6.80×10¹⁸ | 10.1029 | −0.0003 | 0.0171 | 2.6940 | 0.0000 | 0.0627 |
| −0.070 | 1.46×10¹⁹ | 21.6871 | −0.0006 | 0.0366 | 5.7447 | 0.0000 | 0.1339 |
| −0.050 | 3.10×10¹⁹ | 46.0613 | −0.0011 | 0.0773 | 12.0344 | 0.0001 | 0.2815 |
| −0.030 | 6.45×10¹⁹ | 95.8169 | −0.0019 | 0.1591 | 24.3649 | 0.0001 | 0.5755 |

Between those rows, the 1.0×10¹⁷ holes per cm³ of a net doping of 10¹⁷ have this σ/τ, in the same unit:

```
    0.148484    -0.000004     0.000252
   -0.000004     0.039824     0.000000
    0.000252     0.000000     0.000924
```

Dividing by ne²/mₑ = 0.2818, also in that unit, gives 1/m in 1/mₑ:

```
    0.52692    -0.00001     0.00089
   -0.00001     0.14132     0.00000
    0.00089     0.00000     0.00328
```

Its principal masses are 1.9 along [−1 −2 0], 7.1 along [−1 0 0] and over 30 along [−1 0 −2]. The conductivity mass of grains side by side is their harmonic mean, 4.47 mₑ. The Fermi level lies 0.199 eV from the edge, inside the gap, where one parabolic band of free electrons would hold 1.13×10¹⁶ per cm³. The density-of-states mass is therefore (1.00×10¹⁷/1.13×10¹⁶)^(2/3) = 4.29 mₑ.

With four different tenths of the k-points left out of the fit, though never the two at the edges, the conductivity mass is 4.467, 4.468, 4.469 and 4.469. Its largest change, 0.0015 mₑ, is taken as the error from the sampling.

For electrons at 300 K, BoltzTraP2 returned these densities and conductivities, with σ/τ in 10¹⁶ S/(m s):

| Fermi level into the band (eV) | Electrons per cm³ | xx | xy | xz | yy | yz | zz |
| --- | --- | --- | --- | --- | --- | --- | --- |
| −0.220 | 1.46×10¹⁶ | 0.0375 | 0.0000 | −0.0042 | 0.0141 | 0.0000 | 0.0154 |
| −0.200 | 3.15×10¹⁶ | 0.0814 | 0.0000 | −0.0090 | 0.0305 | 0.0000 | 0.0333 |
| −0.180 | 6.84×10¹⁶ | 0.1764 | 0.0000 | −0.0195 | 0.0661 | 0.0000 | 0.0722 |
| −0.160 | 1.48×10¹⁷ | 0.3821 | 0.0000 | −0.0422 | 0.1433 | 0.0000 | 0.1564 |
| −0.140 | 3.21×10¹⁷ | 0.8277 | 0.0000 | −0.0914 | 0.3105 | 0.0000 | 0.3387 |
| −0.120 | 6.95×10¹⁷ | 1.7908 | 0.0000 | −0.1973 | 0.6726 | 0.0000 | 0.7321 |
| −0.100 | 1.50×10¹⁸ | 3.8663 | 0.0000 | −0.4244 | 1.4553 | 0.0000 | 1.5779 |
| −0.080 | 3.24×10¹⁸ | 8.3094 | 0.0000 | −0.9044 | 3.1425 | 0.0000 | 3.3781 |
| −0.060 | 6.93×10¹⁸ | 17.6896 | 0.0000 | −1.8910 | 6.7567 | 0.0000 | 7.1332 |
| −0.040 | 1.47×10¹⁹ | 36.9452 | −0.0001 | −3.8036 | 14.4037 | 0.0000 | 14.6531 |
| −0.020 | 3.02×10¹⁹ | 74.4455 | −0.0003 | −7.1059 | 30.2165 | 0.0000 | 28.6053 |
| 0.000 | 6.00×10¹⁹ | 141.3020 | −0.0005 | −11.6818 | 61.7047 | 0.0001 | 51.4227 |

Between those rows, the 1.0×10¹⁷ electrons per cm³ of a net doping of 10¹⁷ have this σ/τ, in the same unit:

```
    0.2579     0.0000    -0.0285
    0.0000     0.0967     0.0000
   -0.0285     0.0000     0.1056
```

Dividing by ne²/mₑ = 0.2818, also in that unit, gives 1/m in 1/mₑ:

```
    0.915     0.000    -0.101
    0.000     0.343     0.000
   -0.101     0.000     0.375
```

Its principal masses are 1.1 along (0.98, 0.00, −0.18), 2.8 along [−1 0 −2] and 2.9 along [−1 0 0]. The conductivity mass of grains side by side is their harmonic mean, 1.84 mₑ. The Fermi level lies 0.170 eV from the edge, inside the gap, where one parabolic band of free electrons would hold 3.47×10¹⁶ per cm³. The density-of-states mass is therefore (1.00×10¹⁷/3.47×10¹⁶)^(2/3) = 2.02 mₑ.

With four different tenths of the k-points left out of the fit, though never the two at the edges, the conductivity mass is 1.829, 1.835, 1.837 and 1.839. Its largest change, 0.0079 mₑ, is taken as the error from the sampling. BoltzTraP2's four fits and sums, for both carriers, took 129 s on 4 CPUs (AMD EPYC).

Hotter carriers reach further from the edge, where a band is no longer a parabola and other valleys begin:

| Carriers | T (K) | Lightest | Middle | Heaviest | Conductivity mass | Density-of-states mass |
| --- | --- | --- | --- | --- | --- | --- |
| holes | 300 | 1.90 | 7.08 | over 30 | 4.47 | 4.29 |
| holes | 600 | 2.14 | 11.1 | over 30 | 5.32 | 4.27 |
| holes | 900 | 2.58 | 14.1 | over 30 | 6.41 | 4.04 |
| electrons | 300 | 1.07 | 2.81 | 2.91 | 1.84 | 2.02 |
| electrons | 600 | 2.10 | 2.78 | 5.89 | 2.98 | 2.55 |
| electrons | 900 | 3.15 | 3.36 | 8.21 | 4.07 | 2.74 |

### The undoped crystal

A band holds carriers as N = 2(m kT/2πħ²)^(3/2) levels at its edge would, with m the density-of-states mass above. Heat then excites nᵢ = √(N_c N_v) exp(−E_g/2kT) of each kind. The gap is 3.407 + 1.623 = 5.030 eV, with the correction from the dielectric-dependent hybrid of r²SCAN, and is kept at its value for atoms at rest. Hybrids differ in how much exact exchange they mix in, and so in the gap. In the calculation of this polymorph's optics, HSE06 widens it by 4.094 − 3.379 = 0.715 eV. That would multiply nᵢ at 300 K by exp((1.623 − 0.715) eV/2kT), which is about 4.2×10⁷, and shows how uncertain nᵢ is.

| T (K) | N_c (per cm³) | N_v (per cm³) | E_g/2kT | nᵢ (per cm³) | Fermi level above the valence top (eV) |
| --- | --- | --- | --- | --- | --- |
| 300 | 7.23×10¹⁹ | 2.23×10²⁰ | 97.29 | 7.09×10⁻²³ | 2.530 |
| 600 | 2.89×10²⁰ | 6.26×10²⁰ | 48.65 | 0.318 | 2.535 |
| 900 | 5.90×10²⁰ | 1.06×10²¹ | 32.43 | 6.51×10⁶ | 2.538 |

### The Hall effect

With one kind of carrier alone, a Hall measurement gives n/r in place of the carriers' density n. With one time between collisions, the factor r is 1 for a single parabolic band, and departs from it where bands are warped or where light and heavy carriers conduct together. The sums were taken on a mesh of 135×99×33. For each carrier, S is the sum of v²(−∂f/∂E) along an axis, in 1/mₑ, and A is that of the slopes times the band's curvature in the plane of two axes, in 1/mₑ². For a field along axis 3, r₃ = A₁₂/(S₁S₂), and likewise for the others. None is given where the carriers would have to move along an axis with a mass over 3, since they would hop. A time that changes with energy would raise r. The fit and these sums took 52 s on 16 CPUs (AMD EPYC).

For electrons, axes 1, 2 and 3 lie along (−0.98, 0.00, 0.18), [−1 0 −2] and [1 0 0].

| T (K) | Per cm³ | S₁ | S₂ | S₃ | A₂₃ | A₁₃ | A₁₂ | r₁ | r₂ | r₃ |
| --- | --- | --- | --- | --- | --- | --- | --- | --- | --- | --- |
| 300 | 10¹⁷ | 0.9335 | 0.3564 | 0.3432 | 0.04991 | 0.2035 | 0.3354 | 0.41 | 0.64 | 1.01 |
| 300 | 10¹⁹ | 0.9173 | 0.3448 | 0.3470 | 0.04780 | 0.2008 | 0.3156 | 0.40 | 0.63 | 1.00 |
| 300 | 10²⁰ | 0.7923 | 0.2679 | 0.3780 | 0.03541 | 0.1804 | 0.1877 | 0.35 | 0.60 | 0.89 |
| 600 | 10¹⁷ | 0.4721 | 0.1736 | 0.3595 | 0.01794 | 0.1026 | 0.08849 | 0.29 | 0.60 | 1.09 |
| 600 | 10¹⁹ | 0.4682 | 0.1720 | 0.3596 | 0.01767 | 0.1017 | 0.08641 | 0.29 | 0.60 | 1.09 |
| 600 | 10²⁰ | 0.4351 | 0.1597 | 0.3601 | 0.01549 | 0.09428 | 0.07038 | 0.27 | 0.60 | 1.03 |
| 900 | 10¹⁷ | 0.3142 | 0.1255 | 0.2976 | 0.009292 | 0.06104 | 0.05165 | 0.25 | 0.65 | 1.33 |
| 900 | 10¹⁹ | 0.3127 | 0.1250 | 0.2973 | 0.009203 | 0.06066 | 0.05119 | 0.25 | 0.65 | 1.33 |
| 900 | 10²⁰ | 0.2996 | 0.1209 | 0.2937 | 0.008440 | 0.05733 | 0.04744 | 0.24 | 0.65 | 1.33 |

### Limits

A mass's error bar is its largest change when a tenth of the k-points is left out of the fit. That covers the sampling alone, and not the functional or the model. Spin–orbit coupling is left out of S7, though heavy elements make up much of a band edge in the run that relaxed the cell, so that side's mass is uncertain. No Boltzmann mobility is given for holes. The holes' conductivity mass is over 3 electron masses, so they would go only about an atomic spacing between collisions, and band transport doesn't describe them. No Boltzmann mobility is given for electrons. It would need the static permittivity and the elastic constants of this cell from DFT. Whether the crystal can be doped is a question for its defects.

## Thermoelectric transport in Zn4HI7 (S7)

The bands are VASP's, in r²SCAN, with a Hubbard U where the polymorph has one.

The values are those of state S7, which stands for the polymorph. The bands, and any rates of scattering, are those of the calculation of the carriers.

### From the bands alone

The Seebeck coefficient S is the mean entropy that a carrier takes with it, over its charge. It depends on how the time between collisions changes with energy, and not on its size, so with few carriers, all of one kind, the bands nearly settle it. Rigid bands are filled to each doping. Two simple models show how much it hangs on the scattering: one time for all carriers, and a rate in proportion to the density of states, as sound waves give. σ/τ is the conductivity for each second of that one time. A mean S is tr(σS)/tr σ, in which each direction counts by its conductivity, so off-diagonal terms can put it outside the three entries shown. The second model's rate can turn the sign of S, which is that model's doing and no prediction. Where heat excites about as many carriers as the doping gives, electrons and holes cancel in S, which then hangs on the gap and on the ratio of their times.

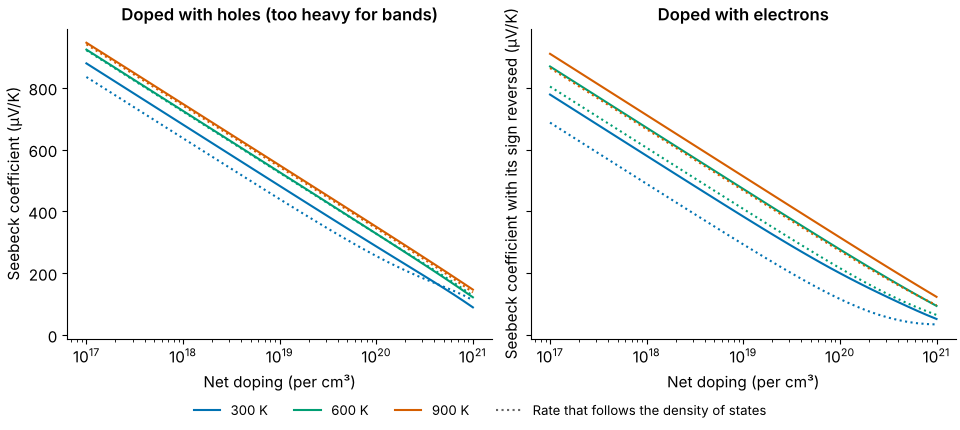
The Seebeck coefficient of Zn4HI7 (S7) from its bands alone, for grains side by side. Solid lines give every carrier the same time between collisions, and dotted ones a rate of scattering in proportion to the density of states. Where the carriers are too heavy for bands, the values are only formal.

With holes, which are too heavy for band transport, so that these are formal values, BoltzTraP2's sums give the following, with S in μV/K:

| T (K) | Net doping per cm³ | Fermi level into the band (eV) | S xx | S yy | S zz | Mean S | Mean S in the second model | σ/τ (S/(m s)) |
| --- | --- | --- | --- | --- | --- | --- | --- | --- |
| 300 | 10¹⁷ | −0.199 | +891 | +834 | +884 | +879 | +835 | 6.31×10¹⁴ |
| 300 | 3×10¹⁷ | −0.171 | +797 | +739 | +791 | +784 | +740 | 1.89×10¹⁵ |
| 300 | 10¹⁸ | −0.140 | +693 | +635 | +688 | +681 | +637 | 6.31×10¹⁵ |
| 300 | 3×10¹⁸ | −0.111 | +598 | +541 | +594 | +586 | +542 | 1.89×10¹⁶ |
| 300 | 10¹⁹ | −0.080 | +495 | +437 | +492 | +483 | +440 | 6.30×10¹⁶ |
| 300 | 3×10¹⁹ | −0.051 | +400 | +344 | +401 | +389 | +348 | 1.88×10¹⁷ |
| 300 | 10²⁰ | −0.017 | +297 | +243 | +307 | +287 | +256 | 6.21×10¹⁷ |
| 300 | 3×10²⁰ | +0.017 | +203 | +156 | +229 | +195 | +185 | 1.82×10¹⁸ |
| 300 | 10²¹ | +0.071 | +93 | +68 | +152 | +89 | +113 | 5.57×10¹⁸ |
| 600 | 10¹⁷ | −0.452 | +926 | +903 | +1067 | +924 | +921 | 5.29×10¹⁴ |
| 600 | 3×10¹⁷ | −0.395 | +831 | +808 | +975 | +829 | +827 | 1.59×10¹⁵ |
| 600 | 10¹⁸ | −0.333 | +728 | +705 | +873 | +725 | +723 | 5.29×10¹⁵ |
| 600 | 3×10¹⁸ | −0.276 | +633 | +610 | +778 | +631 | +628 | 1.59×10¹⁶ |
| 600 | 10¹⁹ | −0.214 | +529 | +506 | +675 | +527 | +525 | 5.29×10¹⁶ |
| 600 | 3×10¹⁹ | −0.156 | +434 | +412 | +581 | +432 | +430 | 1.58×10¹⁷ |
| 600 | 10²⁰ | −0.092 | +330 | +309 | +479 | +328 | +328 | 5.24×10¹⁷ |
| 600 | 3×10²⁰ | −0.029 | +233 | +216 | +389 | +232 | +234 | 1.54×10¹⁸ |
| 600 | 10²¹ | +0.057 | +120 | +118 | +294 | +122 | +127 | 4.67×10¹⁸ |
| 900 | 10¹⁷ | −0.719 | +942 | +942 | +1127 | +946 | +941 | 4.40×10¹⁴ |
| 900 | 3×10¹⁷ | −0.634 | +848 | +847 | +1034 | +851 | +846 | 1.32×10¹⁵ |
| 900 | 10¹⁸ | −0.540 | +744 | +744 | +931 | +748 | +742 | 4.40×10¹⁵ |
| 900 | 3×10¹⁸ | −0.455 | +649 | +649 | +836 | +653 | +648 | 1.32×10¹⁶ |
| 900 | 10¹⁹ | −0.361 | +545 | +545 | +732 | +549 | +544 | 4.39×10¹⁶ |
| 900 | 3×10¹⁹ | −0.276 | +451 | +451 | +638 | +454 | +449 | 1.31×10¹⁷ |
| 900 | 10²⁰ | −0.180 | +346 | +347 | +533 | +350 | +345 | 4.34×10¹⁷ |
| 900 | 3×10²⁰ | −0.089 | +249 | +254 | +438 | +254 | +249 | 1.27×10¹⁸ |
| 900 | 10²¹ | +0.026 | +139 | +154 | +328 | +147 | +138 | 3.85×10¹⁸ |

With four different tenths of the k-points left out of the fit, the mean S at 300 K and 10¹⁹ holes per cm³ is +482.6, +482.6, +482.6 and +482.6.

With electrons, BoltzTraP2's sums give the following, with S in μV/K:

| T (K) | Net doping per cm³ | Fermi level into the band (eV) | S xx | S yy | S zz | Mean S | Mean S in the second model | σ/τ (S/(m s)) |
| --- | --- | --- | --- | --- | --- | --- | --- | --- |
| 300 | 10¹⁷ | −0.170 | −767 | −872 | −728 | −778 | −687 | 1.53×10¹⁵ |
| 300 | 3×10¹⁷ | −0.142 | −673 | −777 | −634 | −684 | −593 | 4.60×10¹⁵ |
| 300 | 10¹⁸ | −0.111 | −569 | −674 | −530 | −580 | −489 | 1.53×10¹⁶ |
| 300 | 3×10¹⁸ | −0.082 | −475 | −579 | −436 | −486 | −395 | 4.58×10¹⁶ |
| 300 | 10¹⁹ | −0.050 | −372 | −476 | −333 | −383 | −293 | 1.51×10¹⁷ |
| 300 | 3×10¹⁹ | −0.020 | −279 | −382 | −243 | −293 | −204 | 4.41×10¹⁷ |
| 300 | 10²⁰ | +0.016 | −181 | −279 | −153 | −200 | −117 | 1.35×10¹⁸ |
| 300 | 3×10²⁰ | +0.057 | −96 | −181 | −94 | −125 | −59 | 3.40×10¹⁸ |
| 300 | 10²¹ | +0.122 | −23 | −68 | −71 | −52 | −34 | 7.65×10¹⁸ |
| 600 | 10¹⁷ | −0.412 | −846 | −908 | −853 | −869 | −804 | 9.44×10¹⁴ |
| 600 | 3×10¹⁷ | −0.355 | −752 | −813 | −759 | −774 | −709 | 2.83×10¹⁵ |
| 600 | 10¹⁸ | −0.293 | −648 | −709 | −655 | −671 | −606 | 9.44×10¹⁵ |
| 600 | 3×10¹⁸ | −0.236 | −553 | −615 | −561 | −576 | −511 | 2.83×10¹⁶ |
| 600 | 10¹⁹ | −0.173 | −450 | −511 | −458 | −473 | −408 | 9.39×10¹⁶ |
| 600 | 3×10¹⁹ | −0.116 | −355 | −416 | −365 | −379 | −315 | 2.79×10¹⁷ |
| 600 | 10²⁰ | −0.050 | −253 | −311 | −267 | −277 | −216 | 8.97×10¹⁷ |
| 600 | 3×10²⁰ | +0.015 | −163 | −213 | −187 | −187 | −135 | 2.46×10¹⁸ |
| 600 | 10²¹ | +0.106 | −79 | −99 | −117 | −94 | −65 | 6.33×10¹⁸ |
| 900 | 10¹⁷ | −0.673 | −896 | −924 | −912 | −910 | −864 | 6.92×10¹⁴ |
| 900 | 3×10¹⁷ | −0.588 | −802 | −829 | −818 | −815 | −769 | 2.08×10¹⁵ |
| 900 | 10¹⁸ | −0.495 | −698 | −726 | −714 | −712 | −666 | 6.92×10¹⁵ |
| 900 | 3×10¹⁸ | −0.410 | −603 | −631 | −619 | −617 | −571 | 2.08×10¹⁶ |
| 900 | 10¹⁹ | −0.316 | −500 | −527 | −516 | −513 | −468 | 6.90×10¹⁶ |
| 900 | 3×10¹⁹ | −0.230 | −405 | −432 | −422 | −419 | −374 | 2.06×10¹⁷ |
| 900 | 10²⁰ | −0.134 | −303 | −328 | −320 | −316 | −272 | 6.71×10¹⁷ |
| 900 | 3×10²⁰ | −0.041 | −212 | −231 | −231 | −223 | −184 | 1.89×10¹⁸ |
| 900 | 10²¹ | +0.078 | −122 | −119 | −139 | −124 | −96 | 5.22×10¹⁸ |

With four different tenths of the k-points left out of the fit, the mean S at 300 K and 10¹⁹ electrons per cm³ is −383.1, −383.3, −383.4 and −383.3.

### Limits

The error bar on a Seebeck coefficient from the bands alone is its largest change when a tenth of the k-points is left out of the fit. That covers the sampling alone, and not the functional or the model. Spin–orbit coupling is left out of S7, though heavy elements make up much of a band edge in the run that relaxed the cell, so that side's mass is uncertain. No power factor is given for holes. The holes' conductivity mass is over 3 electron masses, so they would go only about an atomic spacing between collisions, and band transport doesn't describe them. No power factor is given for electrons. It would need the static permittivity and the elastic constants of this cell from DFT. The holes are so heavy that they may hop, and the Seebeck coefficient of a band then doesn't apply. The bands are taken as rigid, and as they are at 0 K. Whether the crystal can be doped so far, or survives these temperatures, isn't decided here.

## Molecular dynamics of Zn4HI7, polymorph S7

Classical molecular dynamics in a learned interatomic potential, by velocity Verlet with stochastic rescaling of the velocities and of the cell, which sample the constant-temperature, constant-pressure ensemble. It asks whether the structure survives heat, where it melts, and how its atoms move. The nuclei are classical, which overstates the heat capacity and the expansion of light or stiffly bound atoms near room temperature, and understates their motion. The potential has no explicit electrons. The runs last tens of picoseconds in small boxes, so surviving them shows that nothing happens quickly, and says nothing of slow decomposition.

### The box

Relaxed again in the learned potential, the cell has 24 atoms, with a = 5.187, b = 7.404 and c = 22.444 Å, α = 83.5°, β = 96.6° and γ = 110.5°. Its volume is 33.311 Å³ per atom, 1.4% less than in r²SCAN+rVV10. This is the smallest cell with its shortest edges, and all directions below refer to it.

| Atom | Element | x | y | z |
| --- | --- | --- | --- | --- |
| 1 | H | 0.8685 | 0.5577 | 0.8841 |
| 2 | H | 0.4268 | 0.4423 | 0.1159 |
| 3 | Zn | 0.5974 | 0.4785 | 0.8344 |
| 4 | Zn | 0.1369 | 0.8949 | 0.5637 |
| 5 | Zn | 0.6599 | 0.5498 | 0.0666 |
| 6 | Zn | 0.7306 | 0.3286 | 0.2954 |
| 7 | Zn | 0.1065 | 0.6714 | 0.7046 |
| 8 | Zn | 0.0435 | 0.4502 | 0.9334 |
| 9 | Zn | 0.6782 | 0.1051 | 0.4363 |
| 10 | Zn | 0.2845 | 0.5215 | 0.1656 |
| 11 | I | 0.7869 | 0.7884 | 0.4702 |
| 12 | I | 0.1048 | 0.8003 | 0.1173 |
| 13 | I | 0.7058 | 0.3596 | 0.7382 |
| 14 | I | 0.9819 | 0.9798 | 0.6614 |
| 15 | I | 0.7809 | 0.2686 | 0.0274 |
| 16 | I | 0.4634 | 0.7870 | 0.7969 |
| 17 | I | 0.1872 | 0.1997 | 0.8827 |
| 18 | I | 0.2602 | 0.5869 | 0.6067 |
| 19 | I | 0.4849 | 0.7314 | 0.9726 |
| 20 | I | 0.3407 | 0.0202 | 0.3386 |
| 21 | I | 0.6080 | 0.6404 | 0.2618 |
| 22 | I | 0.0666 | 0.4131 | 0.3933 |
| 23 | I | 0.8795 | 0.2130 | 0.2031 |
| 24 | I | 0.5283 | 0.2116 | 0.5298 |

It was repeated 3×3×1 times, which gives 216 atoms and a box 14.5 Å wide at its narrowest. The time step was 0.8 fs, set by the lightest atom.

### Heating until it flows

Three independent runs began at 100 K and were heated at 20 K/ps at zero pressure, with the cell free to change size and shape. The first run's table has every element. Each row is a mean over 2 ps. An element's order is the projection of its 20 strongest Bragg amplitudes on those of the crystal at rest, Re Σ F(hkl) F₀(hkl)* / Σ |F₀(hkl)|². Vibration lowers it gently, and melting takes it to 0. Its move is the mean squared shift, in Å², of its atoms' mean positions since two rows before. The order counts as lost from where its mean over the atoms stays under 0.25, which sliding layers or turning groups can bring about too. The box flows from where every element's move stays over 1.5 Å².

| T (K) | Enthalpy (meV/atom) | V (Å³/atom) | H order | Zn order | I order | Mean order | H move | Zn move | I move |
| --- | --- | --- | --- | --- | --- | --- | --- | --- | --- |
| 120 | 0.0 | 33.690 | 0.98 | 0.97 | 0.95 | 0.96 | 0.00 | 0.00 | 0.00 |
| 159 | 11.1 | 33.700 | 0.98 | 0.96 | 0.94 | 0.95 | 0.00 | 0.00 | 0.00 |
| 199 | 19.0 | 33.761 | 0.97 | 0.96 | 0.93 | 0.94 | 0.00 | 0.00 | 0.00 |
| 239 | 29.9 | 34.018 | 0.96 | 0.95 | 0.92 | 0.93 | 0.00 | 0.00 | 0.00 |
| 278 | 43.0 | 33.883 | 0.96 | 0.93 | 0.90 | 0.92 | 0.00 | 0.00 | 0.00 |
| 318 | 50.0 | 33.637 | 0.96 | 0.92 | 0.88 | 0.90 | 0.01 | 0.01 | 0.01 |
| 358 | 62.2 | 33.994 | 0.96 | 0.92 | 0.88 | 0.90 | 0.01 | 0.00 | 0.00 |
| 397 | 75.9 | 34.553 | 0.93 | 0.92 | 0.87 | 0.89 | 0.01 | 0.00 | 0.01 |
| 437 | 85.6 | 34.421 | 0.94 | 0.91 | 0.87 | 0.89 | 0.01 | 0.01 | 0.01 |
| 477 | 89.5 | 34.467 | 0.95 | 0.91 | 0.87 | 0.89 | 0.01 | 0.01 | 0.01 |
| 516 | 103.2 | 34.433 | 0.93 | 0.89 | 0.84 | 0.87 | 0.01 | 0.01 | 0.01 |
| 556 | 119.5 | 34.780 | 0.92 | 0.89 | 0.83 | 0.86 | 0.01 | 0.01 | 0.01 |
| 596 | 136.1 | 35.001 | 0.92 | 0.85 | 0.77 | 0.81 | 0.02 | 0.02 | 0.02 |
| 636 | 143.6 | 34.645 | 0.91 | 0.86 | 0.77 | 0.81 | 0.02 | 0.01 | 0.02 |
| 675 | 149.8 | 34.526 | 0.91 | 0.85 | 0.78 | 0.82 | 0.03 | 0.02 | 0.02 |
| 715 | 158.0 | 34.680 | 0.90 | 0.84 | 0.77 | 0.80 | 0.02 | 0.01 | 0.01 |
| 755 | 162.8 | 34.911 | 0.90 | 0.83 | 0.77 | 0.80 | 0.04 | 0.03 | 0.02 |
| 794 | 177.9 | 34.653 | 0.90 | 0.81 | 0.77 | 0.79 | 0.02 | 0.02 | 0.02 |
| 834 | 192.1 | 35.143 | 0.90 | 0.81 | 0.76 | 0.79 | 0.02 | 0.03 | 0.02 |
| 874 | 219.8 | 35.975 | 0.89 | 0.78 | 0.75 | 0.77 | 0.02 | 0.06 | 0.03 |
| 913 | 224.8 | 35.854 | 0.89 | 0.75 | 0.72 | 0.74 | 0.02 | 0.15 | 0.04 |
| 953 | 240.8 | 35.922 | 0.87 | 0.76 | 0.73 | 0.75 | 0.07 | 0.12 | 0.05 |
| 993 | 238.3 | 35.393 | 0.85 | 0.73 | 0.70 | 0.73 | 0.05 | 0.18 | 0.05 |
| 1032 | 268.0 | 35.742 | 0.82 | 0.65 | 0.69 | 0.68 | 0.07 | 0.31 | 0.07 |
| 1072 | 291.6 | 36.978 | 0.78 | 0.52 | 0.58 | 0.58 | 0.11 | 0.89 | 0.12 |
| 1112 | 306.9 | 37.328 | 0.75 | 0.42 | 0.54 | 0.52 | 0.19 | 1.18 | 0.16 |
| 1151 | 337.7 | 38.264 | 0.63 | 0.24 | 0.44 | 0.39 | 0.55 | 2.51 | 0.61 |
| 1191 | 358.6 | 39.393 | 0.53 | 0.18 | 0.30 | 0.28 | 0.85 | 2.18 | 1.08 |
| 1231 | 410.4 | 40.762 | 0.25 | 0.06 | 0.11 | 0.10 | 4.17 | 4.24 | 2.65 |
| 1270 | 418.7 | 42.126 | 0.09 | 0.04 | 0.03 | 0.04 | 13.08 | 8.67 | 7.71 |
| 1310 | 442.7 | 44.592 | 0.06 | 0.01 | -0.01 | 0.00 | 13.46 | 9.28 | 9.25 |
| 1350 | 468.7 | 46.059 | 0.03 | 0.04 | 0.00 | 0.01 | 11.55 | 9.42 | 9.06 |
| 1389 | 477.3 | 46.724 | 0.07 | 0.01 | 0.00 | 0.01 | 12.80 | 12.10 | 11.03 |
| 1429 | 495.5 | 48.199 | 0.05 | -0.03 | 0.00 | -0.01 | 22.35 | 15.96 | 14.17 |

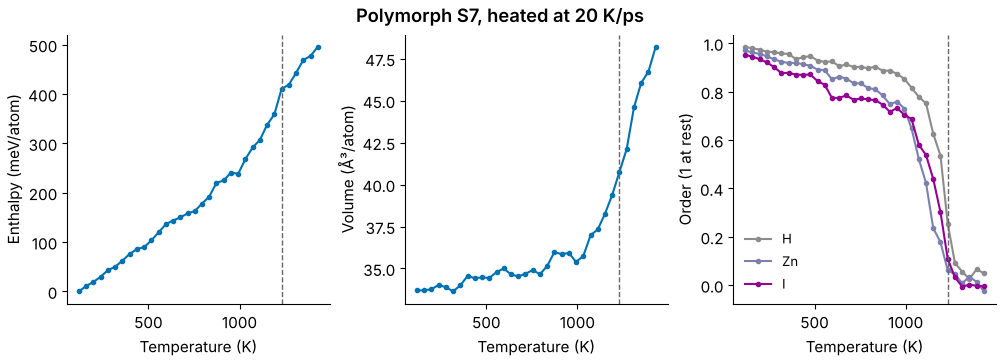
The enthalpy (from the first point), volume and each element's order as polymorph S7 is heated at 20 K/ps in the learned potential. The dashed line, at 1231 K, is where the order's mean over the atoms falls under 0.25 for good.

Heated at 20 K/ps, the crystal lost its order at about 1231 K and flowed from there. A perfect crystal with no surface superheats at this rate, so it would melt below where it flowed.

Another run, with the order's mean over the atoms, and the least move among the elements:

| T (K) | Enthalpy (meV/atom) | V (Å³/atom) | Mean order | Move |
| --- | --- | --- | --- | --- |
| 120 | 0.0 | 33.600 | 0.97 | 0.00 |
| 159 | 10.4 | 33.606 | 0.96 | 0.00 |
| 199 | 20.9 | 33.772 | 0.95 | 0.00 |
| 239 | 34.1 | 34.134 | 0.95 | 0.00 |
| 278 | 42.9 | 34.066 | 0.94 | 0.01 |
| 318 | 50.2 | 34.073 | 0.94 | 0.00 |
| 358 | 68.1 | 33.913 | 0.92 | 0.00 |
| 397 | 73.0 | 34.146 | 0.91 | 0.00 |
| 437 | 85.2 | 34.803 | 0.90 | 0.01 |
| 477 | 96.8 | 34.969 | 0.87 | 0.01 |
| 516 | 106.6 | 34.923 | 0.86 | 0.01 |
| 556 | 113.7 | 34.726 | 0.86 | 0.01 |
| 596 | 128.6 | 34.516 | 0.85 | 0.01 |
| 636 | 136.2 | 34.820 | 0.84 | 0.01 |
| 675 | 154.0 | 34.932 | 0.80 | 0.02 |
| 715 | 158.4 | 35.030 | 0.78 | 0.02 |
| 755 | 182.3 | 35.014 | 0.77 | 0.03 |
| 794 | 184.8 | 35.572 | 0.79 | 0.04 |
| 834 | 200.9 | 35.735 | 0.80 | 0.03 |
| 874 | 210.1 | 35.663 | 0.78 | 0.02 |
| 913 | 224.1 | 36.180 | 0.75 | 0.03 |
| 953 | 238.4 | 35.983 | 0.75 | 0.04 |
| 993 | 244.5 | 36.128 | 0.74 | 0.04 |
| 1032 | 252.8 | 36.170 | 0.73 | 0.06 |
| 1072 | 265.5 | 36.458 | 0.68 | 0.10 |
| 1112 | 295.5 | 36.580 | 0.62 | 0.08 |
| 1151 | 330.5 | 37.401 | 0.51 | 0.24 |
| 1191 | 360.2 | 38.935 | 0.31 | 1.11 |
| 1231 | 399.4 | 40.507 | 0.11 | 2.90 |
| 1270 | 422.8 | 42.426 | 0.04 | 5.40 |
| 1310 | 427.3 | 44.088 | 0.02 | 7.15 |
| 1350 | 445.1 | 45.471 | 0.00 | 10.69 |
| 1389 | 479.7 | 46.220 | 0.00 | 14.10 |
| 1429 | 497.4 | 48.242 | 0.00 | 14.07 |

Another run, with the order's mean over the atoms, and the least move among the elements:

| T (K) | Enthalpy (meV/atom) | V (Å³/atom) | Mean order | Move |
| --- | --- | --- | --- | --- |
| 120 | 0.0 | 33.587 | 0.96 | 0.00 |
| 159 | 8.8 | 33.642 | 0.95 | 0.00 |
| 199 | 18.9 | 33.804 | 0.94 | 0.00 |
| 239 | 28.9 | 34.068 | 0.93 | 0.00 |
| 278 | 40.4 | 34.052 | 0.92 | 0.00 |
| 318 | 52.3 | 33.794 | 0.91 | 0.00 |
| 358 | 59.5 | 33.864 | 0.90 | 0.00 |
| 397 | 70.3 | 33.997 | 0.88 | 0.01 |
| 437 | 83.8 | 34.214 | 0.87 | 0.01 |
| 477 | 92.5 | 34.470 | 0.87 | 0.01 |
| 516 | 108.4 | 34.579 | 0.86 | 0.01 |
| 556 | 110.8 | 34.009 | 0.86 | 0.01 |
| 596 | 127.4 | 34.478 | 0.85 | 0.01 |
| 636 | 139.5 | 34.981 | 0.85 | 0.01 |
| 675 | 154.1 | 34.801 | 0.83 | 0.01 |
| 715 | 165.3 | 34.988 | 0.82 | 0.01 |
| 755 | 169.2 | 34.966 | 0.80 | 0.02 |
| 794 | 179.4 | 34.996 | 0.80 | 0.02 |
| 834 | 200.4 | 35.162 | 0.78 | 0.02 |
| 874 | 201.7 | 35.073 | 0.79 | 0.02 |
| 913 | 226.4 | 35.351 | 0.75 | 0.04 |
| 953 | 231.4 | 35.582 | 0.72 | 0.02 |
| 993 | 249.7 | 36.582 | 0.68 | 0.07 |
| 1032 | 252.7 | 36.600 | 0.68 | 0.07 |
| 1072 | 278.8 | 36.499 | 0.64 | 0.10 |
| 1112 | 304.1 | 37.112 | 0.59 | 0.06 |
| 1151 | 311.0 | 37.635 | 0.56 | 0.15 |
| 1191 | 342.6 | 38.213 | 0.48 | 0.26 |
| 1231 | 356.9 | 38.254 | 0.41 | 0.40 |
| 1270 | 390.2 | 39.368 | 0.26 | 1.16 |
| 1310 | 412.7 | 40.639 | 0.13 | 2.54 |
| 1350 | 439.0 | 41.588 | 0.04 | 5.71 |
| 1389 | 444.9 | 43.982 | 0.04 | 6.99 |
| 1429 | 471.4 | 44.877 | 0.01 | 8.27 |
| 1469 | 506.1 | 46.303 | 0.01 | 11.71 |
| 1508 | 515.5 | 46.338 | -0.01 | 11.76 |

Read in the same way, the runs give:

| Run | Order lost (K) | Flows (K) |
| --- | --- | --- |
| 1 | 1231 | 1231 |
| 2 | 1231 | 1231 |
| 3 | 1310 | 1310 |

Over 3 independent heating runs the order was lost at 1257 ± 26 K. That error is the runs' scatter, and leaves out the potential's own. It is the standard error of the mean, or half the step between rows if that is larger.

### The crystal beside its own melt

A second copy of the box was melted, and cooled to 870 K. That melt and the crystal were each followed there for 4 ps at zero pressure. The enthalpy is from the crystal at rest. Errors are from five blocks, and are doubled, since blocks so short are correlated.

|  | Enthalpy (meV/atom) | V (Å³/atom) |
| --- | --- | --- |
| Crystal | 238.1 ± 6.7 | 35.764 ± 0.352 |
| Melt | 341.5 ± 10.1 | 45.493 ± 0.429 |

So the heat of melting at that temperature is 341.5 − 238.1 = 103 ± 12 meV per atom, and the volume changes by 45.493/35.764 − 1 = 27%. A melt that is thick at that temperature may not have had time to settle, which those errors leave out.

A surface takes away the barrier to melting, so such a melt was stacked on a slab of the crystal 45.9 Å thick, cut across the c axis where that leaves the least dipole. That gave 648 atoms, 76.8 Å long, with two interfaces of 338 Å². Copies settled for 2 ps at each temperature and then ran for 20 ps at zero pressure. Melting takes up heat and freezing gives it out, so the enthalpy shows which side grows. The table has it in meV per atom, from the mean of each run's first three values.

| Time (ps) | 710 K | 800 K | 890 K | 980 K | 1070 K | 1160 K |
| --- | --- | --- | --- | --- | --- | --- |
| 0.5 | 4.5 | 4.5 | -1.2 | 2.3 | -9.3 | -9.4 |
| 1.5 | 0.9 | 0.4 | -1.0 | 0.4 | 3.0 | 1.9 |
| 2.5 | -5.4 | -4.9 | 2.3 | -2.7 | 6.4 | 7.5 |
| 3.5 | -6.7 | -0.2 | 6.5 | -0.2 | 15.3 | 12.8 |
| 4.5 | -0.6 | -1.4 | 3.0 | -0.8 | 18.0 | 18.8 |
| 5.5 | 3.8 | -2.1 | -1.8 | 1.1 | 10.1 | 30.8 |
| 6.5 | 1.8 | -1.3 | -2.7 | -3.1 | 11.7 | 20.5 |
| 7.5 | -4.4 | -3.6 | -3.1 | -1.3 | 7.8 | 21.0 |
| 8.5 | -2.8 | -8.6 | 1.1 | 6.5 | 15.6 | 18.8 |
| 9.5 | -1.3 | -2.2 | -1.1 | 2.5 | 19.4 | 23.2 |
| 10.5 | -10.2 | -6.2 | -5.0 | 1.3 | 19.3 | 28.4 |
| 11.5 | -9.7 | -7.1 | -4.6 | 9.4 | 10.2 | 35.1 |
| 12.5 | -3.5 | -1.6 | -1.4 | 0.5 | 16.6 | 33.8 |
| 13.5 | -2.5 | -10.7 | 0.9 | 13.5 | 24.5 | 36.6 |
| 14.5 | -1.6 | -5.0 | -4.1 | 8.6 | 29.9 | 40.4 |
| 15.5 | -3.7 | -10.4 | -8.9 | -0.6 | 26.3 | 47.6 |
| 16.5 | -10.1 | -5.7 | -4.6 | 9.6 | 37.7 | 32.6 |
| 17.5 | -18.3 | -2.9 | -4.5 | 19.6 | 37.7 | 36.6 |
| 18.5 | -16.9 | -4.4 | 1.5 | 13.4 | 48.8 | 39.0 |
| 19.5 | -8.2 | -7.6 | 1.7 | 17.6 | 49.3 | 31.3 |

The mean of the last three values, over the heat of melting of 103 meV per atom, is the run's rise, which is about the share of the box that melted between those times. It misses what melted sooner, so it can be small in a hot run whose slab has gone. Its error is from the scatter between successive values, taken 1.6 times since they are correlated. The table also gives the share of each element's atoms in the slab that ended within 1.5 Å of where they began, and the share of the melt's atoms within 0.7 Å of the crystal's lattice, carried on beyond its faces, at the start and at the end. A run melts if its rise is over 6% and over twice its error. If instead no element kept 30% of its places, its slab counts as gone, by melting while it settled, provided that a colder run melted. Otherwise it has only left its places, as sliding would do too. It grows if half the melt ends on the lattice, or if the enthalpy fell by 6% and the share on the lattice rose by 10 points, since a cold melt also gives out heat by relaxing.

| T (K) | Rise (%) | H kept (%) | Zn kept (%) | I kept (%) | Melt on the lattice (%) | Verdict |
| --- | --- | --- | --- | --- | --- | --- |
| 710 | -14 ± 4 | 100 | 92 | 95 | 4 to 4 | steady |
| 800 | -5 ± 4 | 100 | 73 | 90 | 2 to 3 | steady |
| 890 | 0 ± 3 | 97 | 67 | 81 | 3 to 1 | steady |
| 980 | 16 ± 6 | 78 | 50 | 66 | 1 to 1 | melts |
| 1070 | 44 ± 5 | 22 | 19 | 30 | 1 to 1 | melts |
| 1160 | 34 ± 6 | 3 | 1 | 3 | 1 to 1 | melts |

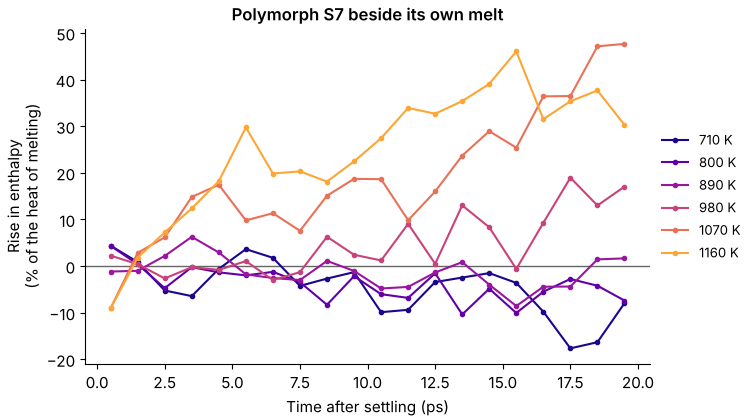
The enthalpy of a box of polymorph S7 and its melt against time, at 6 temperatures, from each run's start and as a share of the heat of melting. A rising line is melting, and a falling one is growth or a relaxing melt. A level line is a slab that neither melts nor grows, or one that has already gone.

Beside its own melt it melted from 980 K, and at 890 K did not clearly melt in 20 ps. It was never seen to grow, so the melting point may be well below 980 K, and below runs in which the slab stood. A complex crystal grows far more slowly than it melts, and a slab this thin can melt a little below the bulk. This is melting to a liquid of the same composition, and a real sample may first split into other compounds, which takes longer than any of these runs.

### Runs at fixed temperatures

Independent runs began from the crystal at rest. Each settled for 5 ps and was measured for 10 ps at zero pressure, and then ran for 10 ps in its mean cell with a weak thermostat, so that the vibrations are undisturbed. The temperatures were chosen from the runs above. The enthalpy is measured from the crystal at rest, and errors are from five blocks, taken 1.5 times since blocks so short are correlated.

| T set (K) | T found (K) | Enthalpy (meV/atom) | V (Å³/atom) | a (Å) | b (Å) | c (Å) | α (°) | β (°) | γ (°) |
| --- | --- | --- | --- | --- | --- | --- | --- | --- | --- |
| 300 | 298 | 78.0 ± 1.8 | 33.948 ± 0.048 | 5.224 ± 0.006 | 7.470 ± 0.020 | 22.510 ± 0.066 | 83.14 ± 0.30 | 96.64 ± 0.23 | 110.41 ± 0.15 |
| 450 | 455 | 120.2 ± 0.5 | 34.408 ± 0.158 | 5.283 ± 0.020 | 7.509 ± 0.026 | 22.591 ± 0.034 | 82.98 ± 0.42 | 96.52 ± 0.49 | 111.36 ± 0.34 |
| 600 | 577 | 153.8 ± 2.6 | 34.817 ± 0.071 | 5.291 ± 0.022 | 7.510 ± 0.018 | 22.619 ± 0.102 | 82.33 ± 0.21 | 96.65 ± 0.42 | 109.80 ± 0.09 |
| 750 | 758 | 207.9 ± 9.1 | 35.313 ± 0.264 | 5.289 ± 0.052 | 7.503 ± 0.034 | 22.961 ± 0.075 | 82.45 ± 0.56 | 96.64 ± 0.45 | 109.69 ± 0.60 |
| 900 | 898 | 259.2 ± 3.4 | 36.301 ± 0.197 | 5.401 ± 0.029 | 7.586 ± 0.029 | 22.847 ± 0.076 | 82.96 ± 0.12 | 97.09 ± 0.39 | 109.69 ± 0.15 |

A run that is still changing shows a drift. These are successive tenths of each measured stretch, as the enthalpy in meV per atom and V in Å³ per atom.

| Tenth | 300 K | 450 K | 600 K | 750 K | 900 K |
| --- | --- | --- | --- | --- | --- |
| 1 | 83.9, 33.960 | 119.7, 34.106 | 157.1, 34.663 | 207.0, 34.973 | 270.1, 35.867 |
| 2 | 79.7, 33.781 | 119.0, 34.123 | 150.4, 35.082 | 202.3, 35.122 | 265.3, 35.791 |
| 3 | 76.1, 33.971 | 117.9, 34.070 | 147.2, 35.093 | 192.8, 34.869 | 266.7, 35.951 |
| 4 | 81.2, 33.987 | 123.4, 34.312 | 148.4, 34.689 | 190.8, 34.996 | 253.7, 36.578 |
| 5 | 76.0, 33.906 | 119.6, 34.557 | 160.0, 34.680 | 196.8, 35.036 | 255.0, 36.679 |
| 6 | 73.2, 33.981 | 122.5, 34.604 | 157.5, 34.663 | 202.2, 35.190 | 259.1, 36.220 |
| 7 | 76.8, 33.892 | 120.7, 34.562 | 155.3, 34.704 | 215.5, 35.538 | 249.9, 36.251 |
| 8 | 77.0, 33.898 | 118.3, 34.551 | 155.4, 34.771 | 228.8, 35.839 | 259.6, 36.445 |
| 9 | 78.5, 33.857 | 120.1, 34.594 | 157.2, 34.946 | 222.9, 35.867 | 259.0, 36.337 |
| 10 | 77.2, 34.247 | 120.4, 34.604 | 149.9, 34.880 | 220.2, 35.700 | 254.1, 36.887 |

Straight lines were put through the runs at 300, 450, 600 and 750 K. They take the two coldest runs, and further ones for as long as the framework stands, no element diffuses and the relaxed frame stays within 3 meV per atom of the coldest's (below). A line's slope is Σ (T − T̄) y / Σ (T − T̄)², where T is the temperature found and Σ (T − T̄)² = 113386 K². With y = ln V, the volume's expansion is 9.791/113386 = 86 ± 16 × 10⁻⁶/K. The same for a, b and c gives 25 ± 21, 9 ± 11 and 42 ± 12 × 10⁻⁶/K. With y the enthalpy in meV, the heat capacity is 32020/113386 = 0.2824 meV/K per atom, or 3.28 ± 0.22 k. The errors are from the blocks' errors, or from the points' scatter about the line where that is larger. These are means over that range with classical nuclei, and a classical harmonic crystal has exactly 3 k.

### Whether it survives

The last frame of each run was relaxed at 0 K, cell and all. A crystal that only vibrated returns to its starting energy, one that gathered defects ends above it, and an end below it is a lower structure or distortion that this box can hold. The framework counts as standing if the order's mean over the atoms is over 0.2 and some element's is over 0.3.

| T (K) | H order | Zn order | I order | Mean order | Relaxed energy (meV/atom) | Relaxed V (Å³/atom) | Atoms off their sites |
| --- | --- | --- | --- | --- | --- | --- | --- |
| 300 | 0.96 | 0.94 | 0.90 | 0.92 | 0.0 | 33.313 | 0 |
| 450 | 0.94 | 0.90 | 0.85 | 0.88 | 0.0 | 33.316 | 0 |
| 600 | 0.90 | 0.86 | 0.80 | 0.83 | 0.0 | 33.321 | 0 |
| 750 | 0.92 | 0.84 | 0.77 | 0.81 | 0.0 | 33.313 | 0 |
| 900 | 0.85 | 0.72 | 0.70 | 0.72 | 6.2 | 33.404 | 8 Zn |

The framework stood for 25 ps at 300, 450, 600, 750 and 900 K. Relaxed at 0 K, the last frame from 300, 450, 600 and 750 K returned to the starting structure. That from 900 K ended 6.2 meV per atom above the starting structure, with 8 atoms more than 0.7 Å from any starting site of their element. No element's own diffusion was resolved while the framework stood.

### Thermal motion

The atoms' paths were followed over the last 20 ps of each run.

The mean squared displacement of H, in Å²:

| Time (ps) | 300 K | 450 K | 600 K | 750 K | 900 K |
| --- | --- | --- | --- | --- | --- |
| 0.05 | 0.100 | 0.142 | 0.203 | 0.193 | 0.265 |
| 0.10 | 0.159 | 0.235 | 0.329 | 0.322 | 0.410 |
| 0.15 | 0.159 | 0.256 | 0.366 | 0.379 | 0.471 |
| 0.20 | 0.154 | 0.262 | 0.381 | 0.413 | 0.534 |
| 0.30 | 0.225 | 0.349 | 0.480 | 0.540 | 0.704 |
| 0.50 | 0.242 | 0.387 | 0.523 | 0.605 | 0.832 |
| 0.79 | 0.247 | 0.421 | 0.557 | 0.648 | 0.891 |
| 1.24 | 0.189 | 0.329 | 0.455 | 0.558 | 0.794 |
| 1.98 | 0.204 | 0.339 | 0.483 | 0.559 | 0.745 |
| 3.03 | 0.194 | 0.331 | 0.449 | 0.539 | 0.757 |
| 4.02 | 0.187 | 0.327 | 0.487 | 0.582 | 0.815 |
| 5.01 | 0.226 | 0.361 | 0.490 | 0.528 | 0.754 |
| 6.00 | 0.198 | 0.353 | 0.503 | 0.547 | 0.754 |
| 6.99 | 0.211 | 0.315 | 0.462 | 0.549 | 0.867 |
| 8.04 | 0.182 | 0.340 | 0.488 | 0.561 | 0.812 |

The mean squared displacement of Zn, in Å²:

| Time (ps) | 300 K | 450 K | 600 K | 750 K | 900 K |
| --- | --- | --- | --- | --- | --- |
| 0.05 | 0.024 | 0.038 | 0.048 | 0.063 | 0.073 |
| 0.10 | 0.064 | 0.100 | 0.129 | 0.173 | 0.205 |
| 0.15 | 0.086 | 0.137 | 0.183 | 0.251 | 0.309 |
| 0.20 | 0.109 | 0.172 | 0.230 | 0.320 | 0.406 |
| 0.30 | 0.174 | 0.271 | 0.358 | 0.493 | 0.618 |
| 0.50 | 0.183 | 0.301 | 0.396 | 0.575 | 0.770 |
| 0.79 | 0.169 | 0.315 | 0.399 | 0.579 | 0.829 |
| 1.24 | 0.131 | 0.225 | 0.298 | 0.481 | 0.788 |
| 1.98 | 0.142 | 0.245 | 0.338 | 0.503 | 0.821 |
| 3.03 | 0.141 | 0.253 | 0.315 | 0.503 | 0.895 |
| 4.02 | 0.133 | 0.228 | 0.348 | 0.540 | 0.986 |
| 5.01 | 0.156 | 0.271 | 0.311 | 0.496 | 0.991 |
| 6.00 | 0.139 | 0.260 | 0.333 | 0.515 | 1.027 |
| 6.99 | 0.139 | 0.230 | 0.324 | 0.502 | 1.101 |
| 8.04 | 0.146 | 0.274 | 0.337 | 0.508 | 1.077 |

The mean squared displacement of I, in Å²:

| Time (ps) | 300 K | 450 K | 600 K | 750 K | 900 K |
| --- | --- | --- | --- | --- | --- |
| 0.05 | 0.014 | 0.021 | 0.027 | 0.036 | 0.042 |
| 0.10 | 0.046 | 0.071 | 0.090 | 0.120 | 0.142 |
| 0.15 | 0.083 | 0.129 | 0.164 | 0.219 | 0.261 |
| 0.20 | 0.119 | 0.183 | 0.235 | 0.313 | 0.377 |
| 0.30 | 0.177 | 0.273 | 0.350 | 0.467 | 0.569 |
| 0.50 | 0.189 | 0.315 | 0.401 | 0.556 | 0.714 |
| 0.79 | 0.167 | 0.320 | 0.389 | 0.529 | 0.698 |
| 1.24 | 0.135 | 0.231 | 0.291 | 0.431 | 0.612 |
| 1.98 | 0.147 | 0.247 | 0.333 | 0.454 | 0.585 |
| 3.03 | 0.145 | 0.259 | 0.312 | 0.446 | 0.591 |
| 4.02 | 0.136 | 0.232 | 0.339 | 0.470 | 0.620 |
| 5.01 | 0.155 | 0.275 | 0.312 | 0.426 | 0.599 |
| 6.00 | 0.138 | 0.265 | 0.324 | 0.465 | 0.596 |
| 6.99 | 0.134 | 0.234 | 0.317 | 0.430 | 0.639 |
| 8.04 | 0.142 | 0.278 | 0.330 | 0.458 | 0.595 |

U is the variance of an atom's position along one direction, for the atoms that kept to one site, with their mean position over each picosecond within 1 Å of it, and B = 8π²U is the thermal factor that diffraction would measure. Their errors are from the scatter among copies of one site, and from how far the run was off its temperature, and are doubled, since the copies don't move independently. The counts and the furthest move compare an atom's mean position in the last picosecond with that in the first, so they leave out vibration and fast turning. D is a sixth of the slope of the mean squared displacement, between a tenth and four tenths of the run. It is resolved if it's over three times its error, from resampling the atoms, and ten atoms went beyond 2 Å, or if it's over twice its error and five went beyond 6 Å. The element then diffuses if two went beyond 6 Å, and otherwise D is an upper limit. Short of that, it changes place if any atom went beyond 2 Å, and strays if over a quarter of its atoms didn't keep to one site. Otherwise it vibrates, off its site if half its atoms ended over 0.5 Å from any.

| T (K) | Element | Atoms | Kept one site | Median from a site (Å) | U (Å²) | B (Å²) | Over 2 Å | Over 6 Å | Furthest (Å) | D (cm²/s) | Verdict |
| --- | --- | --- | --- | --- | --- | --- | --- | --- | --- | --- | --- |
| 300 | H | 18 | 18 | 0.08 | 0.0340 ± 0.0039 | 2.69 ± 0.31 | 0 | 0 | 0.2 | not resolved | vibrates |
| 300 | Zn | 72 | 72 | 0.06 | 0.0240 ± 0.0009 | 1.90 ± 0.07 | 0 | 0 | 0.2 | not resolved | vibrates |
| 300 | I | 126 | 126 | 0.07 | 0.0244 ± 0.0006 | 1.93 ± 0.05 | 0 | 0 | 0.4 | not resolved | vibrates |
| 450 | H | 18 | 18 | 0.15 | 0.0565 ± 0.0061 | 4.46 ± 0.48 | 0 | 0 | 0.5 | not resolved | vibrates |
| 450 | Zn | 72 | 72 | 0.13 | 0.0408 ± 0.0014 | 3.22 ± 0.11 | 0 | 0 | 0.4 | not resolved | vibrates |
| 450 | I | 126 | 126 | 0.13 | 0.0416 ± 0.0012 | 3.28 ± 0.09 | 0 | 0 | 0.4 | not resolved | vibrates |
| 600 | H | 18 | 18 | 0.16 | 0.0779 ± 0.0093 | 6.15 ± 0.73 | 0 | 0 | 0.4 | not resolved | vibrates |
| 600 | Zn | 72 | 72 | 0.14 | 0.0537 ± 0.0045 | 4.24 ± 0.35 | 0 | 0 | 0.4 | not resolved | vibrates |
| 600 | I | 126 | 126 | 0.16 | 0.0527 ± 0.0042 | 4.16 ± 0.33 | 0 | 0 | 0.4 | not resolved | vibrates |
| 750 | H | 18 | 18 | 0.17 | 0.0904 ± 0.0082 | 7.14 ± 0.65 | 0 | 0 | 0.4 | not resolved | vibrates |
| 750 | Zn | 72 | 67 | 0.15 | 0.0780 ± 0.0032 | 6.16 ± 0.25 | 0 | 0 | 0.6 | not resolved | vibrates |
| 750 | I | 126 | 126 | 0.17 | 0.0736 ± 0.0021 | 5.81 ± 0.17 | 0 | 0 | 0.5 | not resolved | vibrates |
| 900 | H | 18 | 17 | 0.25 | 0.1291 ± 0.0101 | 10.19 ± 0.80 | 0 | 0 | 0.7 | not resolved | vibrates |
| 900 | Zn | 72 | 39 | 0.24 | 0.1045 ± 0.0052 | 8.25 ± 0.41 | 6 | 0 | 2.9 | not resolved | changes place |
| 900 | I | 126 | 124 | 0.23 | 0.1001 ± 0.0026 | 7.91 ± 0.21 | 0 | 0 | 1.0 | not resolved | vibrates |

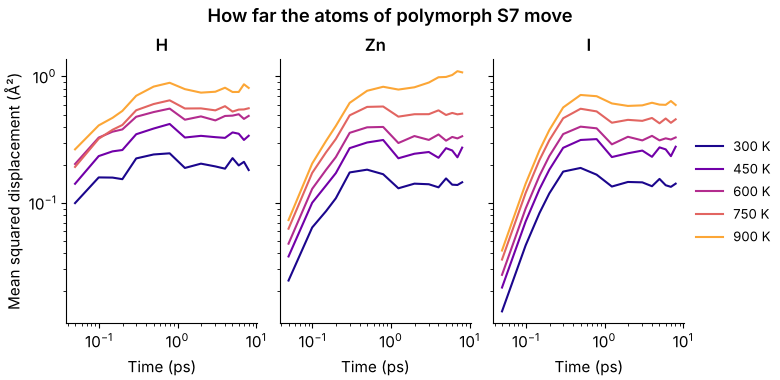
Each element's mean squared displacement against time in polymorph S7, with no defects put in. A level line is bounded motion, such as vibration or a group's turning, and one that keeps rising is hopping, diffusion or the sliding of layers or chains.

### Radial distributions

g(r) is the density of one element's atoms at a distance r from another's, over their mean density. It was gathered in the mean cell in steps of 0.05 Å, and is printed in steps of 0.1 Å from the first that isn't empty.

At 300 K:

| r (Å) | H–H | H–Zn | H–I | Zn–Zn | Zn–I | I–I |
| --- | --- | --- | --- | --- | --- | --- |
| 1.55 | 0 | 9.34 | 0 | 0 | 0 | 0 |
| 1.65 | 0 | 29.40 | 0 | 0 | 0 | 0 |
| 1.75 | 0 | 16.86 | 0 | 0 | 0 | 0 |
| 1.85 | 0 | 2.15 | 0 | 0 | 0 | 0 |
| 1.95 | 0 | 0.14 | 0 | 0 | 0 | 0 |
| 2.05 | 0 | 0 | 0 | 0 | 0 | 0 |
| 2.15 | 0 | 0 | 0 | 0 | 0 | 0 |
| 2.25 | 0 | 0 | 0 | 0 | 0 | 0 |
| 2.35 | 0 | 0 | 0 | 0 | 0 | 0 |
| 2.45 | 0 | 0 | 0 | 0 | 0.78 | 0 |
| 2.55 | 0 | 0 | 0 | 0 | 7.41 | 0 |
| 2.65 | 0 | 0 | 0 | 0 | 10.38 | 0 |
| 2.75 | 0 | 0 | 0 | 0.05 | 4.03 | 0 |
| 2.85 | 0 | 0 | 0 | 0.23 | 0.66 | 0 |
| 2.95 | 0 | 0 | 0.02 | 0.79 | 0.05 | 0 |
| 3.05 | 0 | 0 | 0.12 | 1.16 | 0.01 | 0 |
| 3.15 | 0 | 0 | 0.35 | 1.52 | 0 | 0 |
| 3.25 | 0 | 0 | 1.11 | 1.06 | 0 | 0 |
| 3.35 | 0 | 0 | 2.68 | 1.21 | 0 | 0 |
| 3.45 | 0 | 0 | 5.60 | 1.06 | 0 | 0 |
| 3.55 | 0 | 0.01 | 6.50 | 0.85 | 0.01 | 0.02 |
| 3.65 | 0 | 0.03 | 5.78 | 0.70 | 0.06 | 0.11 |
| 3.75 | 0 | 0.17 | 3.58 | 1.32 | 0.14 | 0.42 |
| 3.85 | 0 | 0.35 | 1.93 | 1.75 | 0.26 | 1.14 |
| 3.95 | 0 | 0.63 | 0.78 | 2.37 | 0.38 | 2.21 |
| 4.05 | 0 | 1.58 | 0.33 | 2.47 | 0.63 | 3.67 |
| 4.15 | 0 | 2.20 | 0.26 | 2.03 | 0.87 | 4.40 |
| 4.25 | 0 | 3.23 | 0.28 | 1.17 | 1.05 | 4.25 |
| 4.35 | 0 | 3.16 | 0.28 | 0.49 | 1.39 | 3.59 |
| 4.45 | 0 | 2.76 | 0.30 | 0.17 | 1.46 | 2.61 |
| 4.55 | 0 | 1.67 | 0.25 | 0.04 | 1.36 | 1.79 |
| 4.65 | 0.19 | 1.05 | 0.32 | 0.03 | 1.24 | 1.25 |
| 4.75 | 0.55 | 0.35 | 0.22 | 0.17 | 1.06 | 0.83 |
| 4.85 | 0.77 | 0.15 | 0.23 | 0.41 | 0.94 | 0.62 |
| 4.95 | 2.21 | 0.03 | 0.12 | 0.72 | 1.05 | 0.60 |
| 5.05 | 3.47 | 0.05 | 0.07 | 1.07 | 1.32 | 0.67 |
| 5.15 | 4.13 | 0.08 | 0.15 | 1.57 | 1.63 | 0.67 |
| 5.25 | 4.43 | 0.33 | 0.17 | 1.63 | 1.61 | 0.66 |
| 5.35 | 3.29 | 0.74 | 0.39 | 1.54 | 1.45 | 0.60 |
| 5.45 | 4.39 | 1.18 | 0.51 | 0.87 | 1.15 | 0.43 |
| 5.55 | 3.92 | 1.26 | 0.68 | 0.53 | 0.84 | 0.32 |
| 5.65 | 3.43 | 0.89 | 0.74 | 0.25 | 0.56 | 0.18 |
| 5.75 | 3.81 | 0.55 | 0.81 | 0.13 | 0.45 | 0.09 |
| 5.85 | 2.99 | 0.16 | 0.73 | 0.15 | 0.39 | 0.08 |
| 5.95 | 2.59 | 0.18 | 0.82 | 0.20 | 0.53 | 0.08 |

At 450 K:

| r (Å) | H–H | H–Zn | H–I | Zn–Zn | Zn–I | I–I |
| --- | --- | --- | --- | --- | --- | --- |
| 1.45 | 0 | 0.81 | 0 | 0 | 0 | 0 |
| 1.55 | 0 | 10.03 | 0 | 0 | 0 | 0 |
| 1.65 | 0 | 26.01 | 0 | 0 | 0 | 0 |
| 1.75 | 0 | 17.24 | 0 | 0 | 0 | 0 |
| 1.85 | 0 | 3.74 | 0 | 0 | 0 | 0 |
| 1.95 | 0 | 0.47 | 0 | 0 | 0 | 0 |
| 2.05 | 0 | 0.04 | 0 | 0 | 0 | 0 |
| 2.15 | 0 | 0 | 0 | 0 | 0 | 0 |
| 2.25 | 0 | 0 | 0 | 0 | 0 | 0 |
| 2.35 | 0 | 0 | 0 | 0 | 0.05 | 0 |
| 2.45 | 0 | 0 | 0 | 0 | 1.49 | 0 |
| 2.55 | 0 | 0 | 0 | 0 | 6.62 | 0 |
| 2.65 | 0 | 0 | 0 | 0.02 | 8.72 | 0 |
| 2.75 | 0 | 0 | 0 | 0.10 | 4.69 | 0 |
| 2.85 | 0 | 0 | 0.03 | 0.39 | 1.44 | 0 |
| 2.95 | 0 | 0 | 0.03 | 0.81 | 0.32 | 0 |
| 3.05 | 0 | 0 | 0.26 | 1.29 | 0.07 | 0 |
| 3.15 | 0 | 0 | 0.80 | 1.14 | 0.02 | 0 |
| 3.25 | 0 | 0 | 1.60 | 1.03 | 0.01 | 0 |
| 3.35 | 0 | 0 | 2.94 | 1.10 | 0.02 | 0 |
| 3.45 | 0 | 0 | 4.22 | 0.97 | 0.01 | 0.01 |
| 3.55 | 0 | 0.07 | 5.57 | 1.00 | 0.03 | 0.07 |
| 3.65 | 0 | 0.09 | 4.85 | 0.94 | 0.11 | 0.21 |
| 3.75 | 0 | 0.26 | 3.66 | 1.16 | 0.15 | 0.67 |
| 3.85 | 0 | 0.53 | 2.62 | 1.57 | 0.29 | 1.43 |
| 3.95 | 0 | 1.02 | 1.38 | 2.08 | 0.39 | 2.27 |
| 4.05 | 0 | 1.34 | 0.62 | 2.33 | 0.63 | 3.15 |
| 4.15 | 0 | 2.02 | 0.43 | 1.68 | 0.81 | 3.79 |
| 4.25 | 0 | 2.60 | 0.35 | 1.52 | 1.00 | 3.82 |
| 4.35 | 0 | 2.40 | 0.31 | 0.79 | 1.08 | 3.38 |
| 4.45 | 0.14 | 2.08 | 0.35 | 0.41 | 1.31 | 2.69 |
| 4.55 | 0.07 | 1.71 | 0.30 | 0.17 | 1.30 | 2.05 |
| 4.65 | 0.13 | 1.44 | 0.29 | 0.15 | 1.20 | 1.55 |
| 4.75 | 1.12 | 0.93 | 0.23 | 0.21 | 1.19 | 1.05 |
| 4.85 | 1.25 | 0.50 | 0.17 | 0.43 | 1.12 | 0.76 |
| 4.95 | 1.60 | 0.24 | 0.14 | 0.66 | 1.25 | 0.64 |
| 5.05 | 2.36 | 0.15 | 0.18 | 1.06 | 1.35 | 0.60 |
| 5.15 | 3.43 | 0.20 | 0.17 | 1.20 | 1.50 | 0.57 |
| 5.25 | 3.81 | 0.34 | 0.30 | 1.28 | 1.45 | 0.59 |
| 5.35 | 3.82 | 0.59 | 0.44 | 1.26 | 1.38 | 0.53 |
| 5.45 | 3.69 | 0.95 | 0.38 | 1.08 | 1.16 | 0.45 |
| 5.55 | 3.88 | 0.88 | 0.55 | 0.71 | 0.92 | 0.38 |
| 5.65 | 4.13 | 1.06 | 0.76 | 0.43 | 0.67 | 0.28 |
| 5.75 | 3.19 | 0.71 | 0.75 | 0.29 | 0.52 | 0.20 |
| 5.85 | 3.17 | 0.39 | 0.75 | 0.23 | 0.52 | 0.18 |
| 5.95 | 2.14 | 0.35 | 0.80 | 0.26 | 0.54 | 0.17 |

At 600 K:

| r (Å) | H–H | H–Zn | H–I | Zn–Zn | Zn–I | I–I |
| --- | --- | --- | --- | --- | --- | --- |
| 1.45 | 0 | 0.58 | 0 | 0 | 0 | 0 |
| 1.55 | 0 | 11.48 | 0 | 0 | 0 | 0 |
| 1.65 | 0 | 22.24 | 0 | 0 | 0 | 0 |
| 1.75 | 0 | 15.03 | 0 | 0 | 0 | 0 |
| 1.85 | 0 | 6.96 | 0 | 0 | 0 | 0 |
| 1.95 | 0 | 1.36 | 0 | 0 | 0 | 0 |
| 2.05 | 0 | 0.34 | 0 | 0 | 0 | 0 |
| 2.15 | 0 | 0.11 | 0 | 0 | 0 | 0 |
| 2.25 | 0 | 0 | 0 | 0 | 0 | 0 |
| 2.35 | 0 | 0 | 0 | 0 | 0.14 | 0 |
| 2.45 | 0 | 0 | 0 | 0 | 1.97 | 0 |
| 2.55 | 0 | 0 | 0 | 0.01 | 6.58 | 0 |
| 2.65 | 0 | 0 | 0 | 0.06 | 7.84 | 0 |
| 2.75 | 0 | 0 | 0.01 | 0.13 | 4.47 | 0 |
| 2.85 | 0 | 0 | 0.10 | 0.43 | 1.77 | 0 |
| 2.95 | 0 | 0 | 0.29 | 0.78 | 0.59 | 0 |
| 3.05 | 0 | 0 | 0.46 | 1.07 | 0.19 | 0 |
| 3.15 | 0 | 0.02 | 1.13 | 1.20 | 0.05 | 0 |
| 3.25 | 0 | 0 | 1.95 | 1.15 | 0.01 | 0 |
| 3.35 | 0 | 0.06 | 3.20 | 0.93 | 0.02 | 0 |
| 3.45 | 0 | 0.09 | 3.75 | 1.14 | 0.04 | 0.01 |
| 3.55 | 0 | 0.14 | 4.49 | 1.13 | 0.10 | 0.10 |
| 3.65 | 0 | 0.32 | 4.33 | 0.91 | 0.10 | 0.38 |
| 3.75 | 0 | 0.45 | 3.55 | 1.29 | 0.19 | 0.80 |
| 3.85 | 0 | 0.80 | 2.59 | 1.62 | 0.31 | 1.43 |
| 3.95 | 0 | 1.17 | 1.75 | 1.92 | 0.49 | 2.25 |
| 4.05 | 0 | 1.46 | 0.94 | 1.98 | 0.64 | 3.03 |
| 4.15 | 0 | 1.62 | 0.54 | 1.78 | 0.80 | 3.51 |
| 4.25 | 0 | 2.16 | 0.44 | 1.41 | 0.94 | 3.45 |
| 4.35 | 0.08 | 2.01 | 0.28 | 0.82 | 1.10 | 3.14 |
| 4.45 | 0.21 | 1.57 | 0.29 | 0.60 | 1.16 | 2.72 |
| 4.55 | 0.27 | 1.72 | 0.26 | 0.29 | 1.27 | 2.13 |
| 4.65 | 0.66 | 1.46 | 0.25 | 0.33 | 1.23 | 1.60 |
| 4.75 | 1.39 | 1.01 | 0.27 | 0.39 | 1.17 | 1.24 |
| 4.85 | 0.96 | 0.67 | 0.32 | 0.52 | 1.22 | 0.87 |
| 4.95 | 1.85 | 0.44 | 0.20 | 0.65 | 1.16 | 0.76 |
| 5.05 | 2.00 | 0.35 | 0.28 | 0.90 | 1.26 | 0.68 |
| 5.15 | 3.10 | 0.32 | 0.23 | 1.02 | 1.35 | 0.60 |
| 5.25 | 2.89 | 0.34 | 0.34 | 1.07 | 1.35 | 0.57 |
| 5.35 | 4.03 | 0.60 | 0.43 | 1.11 | 1.24 | 0.52 |
| 5.45 | 3.83 | 0.94 | 0.46 | 0.98 | 1.14 | 0.44 |
| 5.55 | 3.82 | 0.92 | 0.52 | 0.78 | 0.94 | 0.37 |
| 5.65 | 3.83 | 0.89 | 0.68 | 0.63 | 0.79 | 0.32 |
| 5.75 | 3.35 | 0.66 | 0.61 | 0.37 | 0.66 | 0.26 |
| 5.85 | 2.86 | 0.62 | 0.70 | 0.30 | 0.62 | 0.24 |
| 5.95 | 2.49 | 0.52 | 0.75 | 0.31 | 0.62 | 0.22 |

At 750 K:

| r (Å) | H–H | H–Zn | H–I | Zn–Zn | Zn–I | I–I |
| --- | --- | --- | --- | --- | --- | --- |
| 1.45 | 0 | 1.16 | 0 | 0 | 0 | 0 |
| 1.55 | 0 | 11.55 | 0 | 0 | 0 | 0 |
| 1.65 | 0 | 24.42 | 0 | 0 | 0 | 0 |
| 1.75 | 0 | 15.29 | 0 | 0 | 0 | 0 |
| 1.85 | 0 | 5.65 | 0 | 0 | 0 | 0 |
| 1.95 | 0 | 1.29 | 0 | 0 | 0 | 0 |
| 2.05 | 0 | 0.13 | 0 | 0 | 0 | 0 |
| 2.15 | 0 | 0.08 | 0 | 0 | 0 | 0 |
| 2.25 | 0 | 0 | 0 | 0 | 0.01 | 0 |
| 2.35 | 0 | 0 | 0 | 0 | 0.33 | 0 |
| 2.45 | 0 | 0 | 0 | 0 | 2.28 | 0 |
| 2.55 | 0 | 0 | 0.02 | 0.07 | 6.00 | 0 |
| 2.65 | 0 | 0 | 0 | 0.06 | 6.98 | 0 |
| 2.75 | 0 | 0 | 0 | 0.13 | 4.61 | 0 |
| 2.85 | 0 | 0 | 0.05 | 0.38 | 2.09 | 0 |
| 2.95 | 0 | 0 | 0.19 | 0.78 | 0.88 | 0 |
| 3.05 | 0 | 0 | 0.58 | 1.05 | 0.33 | 0 |
| 3.15 | 0 | 0.02 | 1.27 | 1.13 | 0.15 | 0 |
| 3.25 | 0 | 0.03 | 1.84 | 1.09 | 0.08 | 0 |
| 3.35 | 0 | 0.03 | 2.93 | 1.08 | 0.08 | 0.01 |
| 3.45 | 0 | 0.06 | 3.79 | 0.92 | 0.09 | 0.05 |
| 3.55 | 0 | 0.11 | 4.65 | 1.19 | 0.09 | 0.15 |
| 3.65 | 0 | 0.27 | 4.45 | 1.13 | 0.18 | 0.46 |
| 3.75 | 0 | 0.41 | 3.53 | 1.21 | 0.22 | 0.96 |
| 3.85 | 0 | 0.73 | 2.63 | 1.51 | 0.38 | 1.55 |
| 3.95 | 0 | 1.22 | 1.65 | 1.54 | 0.50 | 2.22 |
| 4.05 | 0 | 1.50 | 1.07 | 1.81 | 0.61 | 2.63 |
| 4.15 | 0 | 1.42 | 0.63 | 1.63 | 0.77 | 3.24 |
| 4.25 | 0.08 | 2.02 | 0.41 | 1.43 | 0.93 | 3.12 |
| 4.35 | 0.08 | 1.67 | 0.33 | 1.20 | 1.04 | 3.01 |
| 4.45 | 0.14 | 2.07 | 0.31 | 0.77 | 1.14 | 2.71 |
| 4.55 | 0.21 | 1.67 | 0.28 | 0.57 | 1.08 | 2.22 |
| 4.65 | 0.60 | 1.41 | 0.27 | 0.45 | 1.15 | 1.68 |
| 4.75 | 1.53 | 1.06 | 0.21 | 0.43 | 1.16 | 1.36 |
| 4.85 | 1.40 | 0.77 | 0.20 | 0.63 | 1.16 | 1.00 |
| 4.95 | 1.53 | 0.58 | 0.25 | 0.78 | 1.19 | 0.90 |
| 5.05 | 2.31 | 0.39 | 0.23 | 0.74 | 1.17 | 0.76 |
| 5.15 | 2.94 | 0.37 | 0.29 | 0.87 | 1.26 | 0.61 |
| 5.25 | 3.03 | 0.42 | 0.35 | 0.99 | 1.27 | 0.55 |
| 5.35 | 3.82 | 0.55 | 0.47 | 0.98 | 1.27 | 0.51 |
| 5.45 | 3.30 | 0.75 | 0.45 | 0.92 | 1.04 | 0.44 |
| 5.55 | 3.36 | 0.94 | 0.59 | 0.73 | 0.99 | 0.40 |
| 5.65 | 3.52 | 0.81 | 0.56 | 0.65 | 0.86 | 0.36 |
| 5.75 | 3.40 | 0.77 | 0.62 | 0.53 | 0.76 | 0.30 |
| 5.85 | 3.12 | 0.68 | 0.69 | 0.34 | 0.76 | 0.28 |
| 5.95 | 2.44 | 0.53 | 0.81 | 0.40 | 0.76 | 0.30 |

At 900 K:

| r (Å) | H–H | H–Zn | H–I | Zn–Zn | Zn–I | I–I |
| --- | --- | --- | --- | --- | --- | --- |
| 1.45 | 0 | 1.99 | 0 | 0 | 0 | 0 |
| 1.55 | 0 | 10.51 | 0 | 0 | 0 | 0 |
| 1.65 | 0 | 22.60 | 0 | 0 | 0 | 0 |
| 1.75 | 0 | 14.98 | 0 | 0 | 0 | 0 |
| 1.85 | 0 | 6.60 | 0 | 0 | 0 | 0 |
| 1.95 | 0 | 2.41 | 0 | 0 | 0 | 0 |
| 2.05 | 0 | 0.35 | 0 | 0 | 0 | 0 |
| 2.15 | 0 | 0.12 | 0 | 0 | 0 | 0 |
| 2.25 | 0 | 0.15 | 0 | 0 | 0 | 0 |
| 2.35 | 0 | 0.07 | 0 | 0 | 0.44 | 0 |
| 2.45 | 0 | 0.13 | 0 | 0.02 | 2.83 | 0 |
| 2.55 | 0 | 0 | 0.02 | 0.07 | 5.87 | 0 |
| 2.65 | 0 | 0 | 0.01 | 0.16 | 6.21 | 0 |
| 2.75 | 0 | 0.05 | 0.01 | 0.32 | 4.35 | 0 |
| 2.85 | 0 | 0 | 0.17 | 0.26 | 2.25 | 0 |
| 2.95 | 0 | 0.02 | 0.51 | 0.82 | 1.15 | 0 |
| 3.05 | 0 | 0.02 | 0.67 | 0.90 | 0.53 | 0 |
| 3.15 | 0 | 0 | 0.99 | 1.20 | 0.26 | 0 |
| 3.25 | 0 | 0.07 | 1.94 | 1.27 | 0.17 | 0.01 |
| 3.35 | 0 | 0.03 | 2.76 | 1.04 | 0.14 | 0.02 |
| 3.45 | 0 | 0.05 | 3.41 | 1.14 | 0.12 | 0.09 |
| 3.55 | 0 | 0.22 | 3.99 | 0.97 | 0.16 | 0.17 |
| 3.65 | 0 | 0.40 | 3.91 | 1.02 | 0.19 | 0.51 |
| 3.75 | 0 | 0.55 | 3.49 | 1.23 | 0.23 | 1.05 |
| 3.85 | 0 | 0.66 | 2.54 | 1.48 | 0.35 | 1.48 |
| 3.95 | 0 | 0.79 | 2.10 | 1.69 | 0.45 | 2.04 |
| 4.05 | 0 | 1.15 | 1.18 | 1.38 | 0.57 | 2.51 |
| 4.15 | 0 | 1.38 | 0.99 | 1.52 | 0.71 | 2.85 |
| 4.25 | 0.08 | 1.60 | 0.64 | 1.33 | 0.82 | 3.05 |
| 4.35 | 0.23 | 1.60 | 0.45 | 1.06 | 0.90 | 2.81 |
| 4.45 | 0.15 | 1.64 | 0.31 | 0.89 | 0.99 | 2.55 |
| 4.55 | 0.29 | 1.37 | 0.28 | 0.72 | 1.06 | 2.29 |
| 4.65 | 0.48 | 1.31 | 0.29 | 0.59 | 1.13 | 1.93 |
| 4.75 | 0.85 | 1.32 | 0.26 | 0.48 | 1.18 | 1.50 |
| 4.85 | 1.44 | 1.03 | 0.30 | 0.54 | 1.20 | 1.20 |
| 4.95 | 1.88 | 0.94 | 0.33 | 0.57 | 1.23 | 1.01 |
| 5.05 | 1.98 | 0.73 | 0.36 | 0.69 | 1.27 | 0.75 |
| 5.15 | 2.12 | 0.62 | 0.33 | 0.79 | 1.31 | 0.66 |
| 5.25 | 2.36 | 0.54 | 0.40 | 0.75 | 1.28 | 0.61 |
| 5.35 | 3.45 | 0.56 | 0.39 | 0.79 | 1.20 | 0.52 |
| 5.45 | 3.09 | 0.65 | 0.47 | 0.75 | 1.07 | 0.51 |
| 5.55 | 2.70 | 0.75 | 0.50 | 0.76 | 0.98 | 0.43 |
| 5.65 | 3.76 | 0.80 | 0.55 | 0.73 | 0.97 | 0.39 |
| 5.75 | 3.45 | 0.67 | 0.68 | 0.63 | 0.86 | 0.36 |
| 5.85 | 3.64 | 0.75 | 0.62 | 0.60 | 0.79 | 0.36 |
| 5.95 | 3.39 | 0.67 | 0.78 | 0.60 | 0.83 | 0.36 |

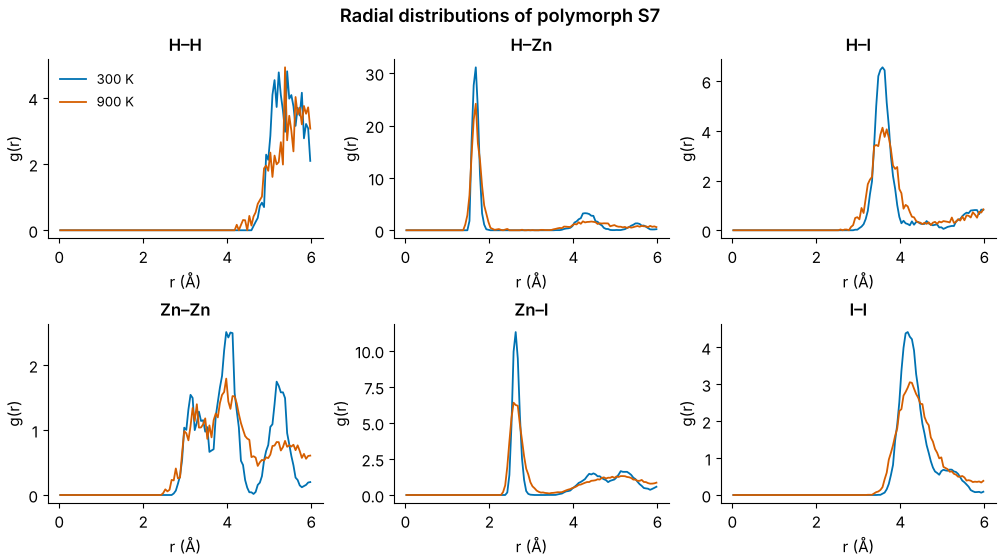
The radial distribution of each pair of elements in polymorph S7, at 300 and 900 K.

The number of neighbours is the integral of 4πr²ρ g(r) out to the minimum after the first peak, on the finer steps. A peak under 0.8 doesn't count, and a pair is left out unless g(r), smoothed, then falls to under 1 and under 0.6 of the peak within the range gathered.

| T (K) | Pair | Peak (Å) | Height | Minimum (Å) | Of the second round the first | Of the first round the second |
| --- | --- | --- | --- | --- | --- | --- |
| 300 | H–Zn | 1.68 | 31.1 | 2.15 | 2.00 | 0.50 |
| 450 | H–Zn | 1.68 | 27.2 | 2.20 | 2.00 | 0.50 |
| 600 | H–Zn | 1.68 | 24.3 | 2.35 | 2.00 | 0.50 |
| 750 | H–Zn | 1.68 | 26.6 | 2.35 | 2.00 | 0.50 |
| 900 | H–Zn | 1.68 | 24.2 | 2.60 | 1.99 | 0.50 |
| 300 | H–I | 3.58 | 6.6 | 5.05 | 8.97 | 1.28 |
| 450 | H–I | 3.58 | 5.7 | 4.95 | 8.90 | 1.27 |
| 600 | H–I | 3.62 | 4.8 | 5.00 | 8.90 | 1.27 |
| 750 | H–I | 3.58 | 4.8 | 4.85 | 8.63 | 1.23 |
| 900 | H–I | 3.58 | 4.1 | 4.75 | 8.33 | 1.19 |
| 300 | Zn–Zn | 3.12 | 1.5 | 3.65 | 1.08 | 1.08 |
| 300 | Zn–I | 2.62 | 11.3 | 3.20 | 3.50 | 2.00 |
| 450 | Zn–I | 2.62 | 9.5 | 3.20 | 3.50 | 2.00 |
| 600 | Zn–I | 2.62 | 8.2 | 3.35 | 3.50 | 2.00 |
| 750 | Zn–I | 2.62 | 7.2 | 3.35 | 3.51 | 2.00 |
| 900 | Zn–I | 2.58 | 6.4 | 3.45 | 3.51 | 2.01 |
| 900 | I–I | 4.23 | 3.1 | 5.85 | 12.73 | 12.73 |

### Vibrational spectra

Each element's spectrum is the power of the Fourier transform of its velocities, in overlapping windows of 4 ps, with the frequencies corrected for the time step. For comparison the 648 harmonic modes of the same box were found at 0 K by finite displacements, up to 52.3 THz, and none is imaginary beyond 0.3i THz. The difference between the two is from expansion and anharmonic motion.

The spectrum of H in 1/THz, smoothed by a Gaussian of σ = 0.60 THz, up to 59.5 THz and without the empty rows:

| THz | Harmonic | 300 K | 450 K | 600 K | 750 K | 900 K |
| --- | --- | --- | --- | --- | --- | --- |
| 0.50 | 0.001 | 0.001 | 0.001 | 0.001 | 0.001 | 0.001 |
| 1.50 | 0.002 | 0.002 | 0.002 | 0.002 | 0.002 | 0.002 |
| 2.50 | 0.002 | 0.002 | 0.002 | 0.001 | 0.002 | 0.002 |
| 3.50 | 0.001 | 0.001 | 0.001 | 0.001 | 0.002 | 0.001 |
| 4.50 | 0.003 | 0.003 | 0.002 | 0.002 | 0.003 | 0.002 |
| 5.50 | 0.003 | 0.002 | 0.002 | 0.002 | 0.002 | 0.002 |
| 6.50 | 0.000 | 0.001 | 0.001 | 0.001 | 0.001 | 0.002 |
| 7.50 | 0.000 | 0.001 | 0.001 | 0.001 | 0.001 | 0.002 |
| 8.50 | 0.000 | 0.001 | 0.001 | 0.002 | 0.002 | 0.003 |
| 9.50 | 0.000 | 0.003 | 0.003 | 0.003 | 0.003 | 0.004 |
| 10.50 | 0.000 | 0.005 | 0.005 | 0.006 | 0.005 | 0.007 |
| 11.50 | 0.000 | 0.006 | 0.008 | 0.009 | 0.007 | 0.011 |
| 12.50 | 0.001 | 0.013 | 0.013 | 0.012 | 0.012 | 0.016 |
| 13.50 | 0.059 | 0.031 | 0.023 | 0.021 | 0.020 | 0.025 |
| 14.50 | 0.218 | 0.073 | 0.051 | 0.042 | 0.040 | 0.041 |
| 15.50 | 0.054 | 0.071 | 0.069 | 0.062 | 0.061 | 0.058 |
| 16.50 | 0.001 | 0.035 | 0.058 | 0.063 | 0.061 | 0.063 |
| 17.50 | 0.000 | 0.021 | 0.044 | 0.060 | 0.059 | 0.063 |
| 18.50 | 0.000 | 0.015 | 0.032 | 0.051 | 0.054 | 0.061 |
| 19.50 | 0.000 | 0.013 | 0.031 | 0.049 | 0.052 | 0.051 |
| 20.50 | 0.000 | 0.014 | 0.030 | 0.043 | 0.047 | 0.041 |
| 21.50 | 0.000 | 0.019 | 0.035 | 0.042 | 0.039 | 0.034 |
| 22.50 | 0.000 | 0.031 | 0.041 | 0.038 | 0.035 | 0.029 |
| 23.50 | 0.000 | 0.048 | 0.039 | 0.032 | 0.029 | 0.024 |
| 24.50 | 0.000 | 0.047 | 0.034 | 0.024 | 0.023 | 0.018 |
| 25.50 | 0.007 | 0.033 | 0.023 | 0.018 | 0.018 | 0.016 |
| 26.50 | 0.132 | 0.022 | 0.016 | 0.013 | 0.014 | 0.014 |
| 27.50 | 0.171 | 0.015 | 0.012 | 0.010 | 0.011 | 0.011 |
| 28.50 | 0.015 | 0.013 | 0.009 | 0.008 | 0.009 | 0.010 |
| 29.50 | 0.000 | 0.010 | 0.009 | 0.008 | 0.009 | 0.010 |
| 30.50 | 0.000 | 0.010 | 0.009 | 0.008 | 0.009 | 0.010 |
| 31.50 | 0.000 | 0.010 | 0.009 | 0.008 | 0.009 | 0.009 |
| 32.50 | 0.000 | 0.009 | 0.008 | 0.008 | 0.009 | 0.010 |
| 33.50 | 0.000 | 0.006 | 0.008 | 0.007 | 0.008 | 0.010 |
| 34.50 | 0.000 | 0.003 | 0.007 | 0.007 | 0.008 | 0.009 |
| 35.50 | 0.000 | 0.002 | 0.004 | 0.005 | 0.007 | 0.008 |
| 36.50 | 0.000 | 0.001 | 0.003 | 0.004 | 0.006 | 0.008 |
| 37.50 | 0.000 | 0.001 | 0.002 | 0.003 | 0.005 | 0.007 |
| 38.50 | 0.000 | 0.001 | 0.002 | 0.003 | 0.004 | 0.007 |
| 39.50 | 0.000 | 0.001 | 0.002 | 0.003 | 0.004 | 0.007 |
| 40.50 | 0.000 | 0.001 | 0.003 | 0.004 | 0.004 | 0.007 |
| 41.50 | 0.000 | 0.001 | 0.003 | 0.005 | 0.005 | 0.008 |
| 42.50 | 0.000 | 0.002 | 0.004 | 0.007 | 0.006 | 0.010 |
| 43.50 | 0.000 | 0.003 | 0.006 | 0.010 | 0.008 | 0.011 |
| 44.50 | 0.000 | 0.004 | 0.008 | 0.013 | 0.011 | 0.012 |
| 45.50 | 0.000 | 0.007 | 0.012 | 0.018 | 0.016 | 0.016 |
| 46.50 | 0.000 | 0.011 | 0.020 | 0.027 | 0.022 | 0.021 |
| 47.50 | 0.000 | 0.021 | 0.031 | 0.029 | 0.033 | 0.023 |
| 48.50 | 0.000 | 0.039 | 0.043 | 0.035 | 0.036 | 0.028 |
| 49.50 | 0.000 | 0.065 | 0.052 | 0.037 | 0.033 | 0.030 |
| 50.50 | 0.007 | 0.093 | 0.050 | 0.034 | 0.030 | 0.025 |
| 51.50 | 0.132 | 0.066 | 0.041 | 0.026 | 0.025 | 0.022 |
| 52.50 | 0.174 | 0.036 | 0.024 | 0.018 | 0.020 | 0.018 |
| 53.50 | 0.017 | 0.020 | 0.014 | 0.011 | 0.014 | 0.011 |
| 54.50 | 0.000 | 0.010 | 0.008 | 0.007 | 0.009 | 0.008 |
| 55.50 | 0.000 | 0.005 | 0.004 | 0.005 | 0.006 | 0.006 |
| 56.50 | 0.000 | 0.002 | 0.002 | 0.003 | 0.004 | 0.004 |
| 57.50 | 0.000 | 0.001 | 0.001 | 0.002 | 0.002 | 0.003 |
| 58.50 | 0.000 | 0.001 | 0.001 | 0.001 | 0.001 | 0.002 |
| 59.50 | 0.000 | 0.000 | 0.001 | 0.001 | 0.001 | 0.002 |

The spectrum of Zn in 1/THz, smoothed by a Gaussian of σ = 0.60 THz, up to 59.5 THz and without the empty rows:

| THz | Harmonic | 300 K | 450 K | 600 K | 750 K | 900 K |
| --- | --- | --- | --- | --- | --- | --- |
| 0.50 | 0.068 | 0.072 | 0.069 | 0.076 | 0.082 | 0.090 |
| 1.50 | 0.150 | 0.153 | 0.153 | 0.159 | 0.165 | 0.170 |
| 2.50 | 0.094 | 0.100 | 0.110 | 0.113 | 0.117 | 0.124 |
| 3.50 | 0.059 | 0.086 | 0.106 | 0.117 | 0.125 | 0.125 |
| 4.50 | 0.196 | 0.227 | 0.221 | 0.224 | 0.215 | 0.188 |
| 5.50 | 0.300 | 0.252 | 0.225 | 0.196 | 0.176 | 0.163 |
| 6.50 | 0.115 | 0.078 | 0.073 | 0.065 | 0.063 | 0.073 |
| 7.50 | 0.007 | 0.010 | 0.015 | 0.018 | 0.021 | 0.027 |
| 8.50 | 0.000 | 0.005 | 0.009 | 0.010 | 0.012 | 0.013 |
| 9.50 | 0.000 | 0.004 | 0.006 | 0.006 | 0.007 | 0.007 |
| 10.50 | 0.000 | 0.002 | 0.003 | 0.003 | 0.003 | 0.004 |
| 11.50 | 0.000 | 0.001 | 0.001 | 0.001 | 0.002 | 0.002 |
| 12.50 | 0.000 | 0.000 | 0.001 | 0.001 | 0.001 | 0.001 |
| 13.50 | 0.000 | 0.000 | 0.000 | 0.000 | 0.000 | 0.001 |
| 26.50 | 0.001 | 0.000 | 0.000 | 0.000 | 0.000 | 0.000 |
| 27.50 | 0.001 | 0.000 | 0.000 | 0.000 | 0.000 | 0.000 |

The spectrum of I in 1/THz, smoothed by a Gaussian of σ = 0.60 THz, up to 59.5 THz and without the empty rows:

| THz | Harmonic | 300 K | 450 K | 600 K | 750 K | 900 K |
| --- | --- | --- | --- | --- | --- | --- |
| 0.50 | 0.152 | 0.157 | 0.149 | 0.159 | 0.165 | 0.174 |
| 1.50 | 0.336 | 0.336 | 0.319 | 0.327 | 0.325 | 0.321 |
| 2.50 | 0.190 | 0.198 | 0.206 | 0.206 | 0.206 | 0.204 |
| 3.50 | 0.103 | 0.113 | 0.134 | 0.124 | 0.131 | 0.132 |
| 4.50 | 0.099 | 0.099 | 0.098 | 0.093 | 0.087 | 0.079 |
| 5.50 | 0.078 | 0.062 | 0.055 | 0.049 | 0.044 | 0.041 |
| 6.50 | 0.025 | 0.016 | 0.016 | 0.015 | 0.015 | 0.017 |
| 7.50 | 0.001 | 0.002 | 0.004 | 0.005 | 0.005 | 0.007 |
| 8.50 | 0.000 | 0.001 | 0.002 | 0.003 | 0.003 | 0.003 |
| 9.50 | 0.000 | 0.001 | 0.001 | 0.001 | 0.002 | 0.002 |
| 10.50 | 0.000 | 0.001 | 0.001 | 0.001 | 0.001 | 0.001 |
| 11.50 | 0.000 | 0.000 | 0.000 | 0.000 | 0.000 | 0.001 |

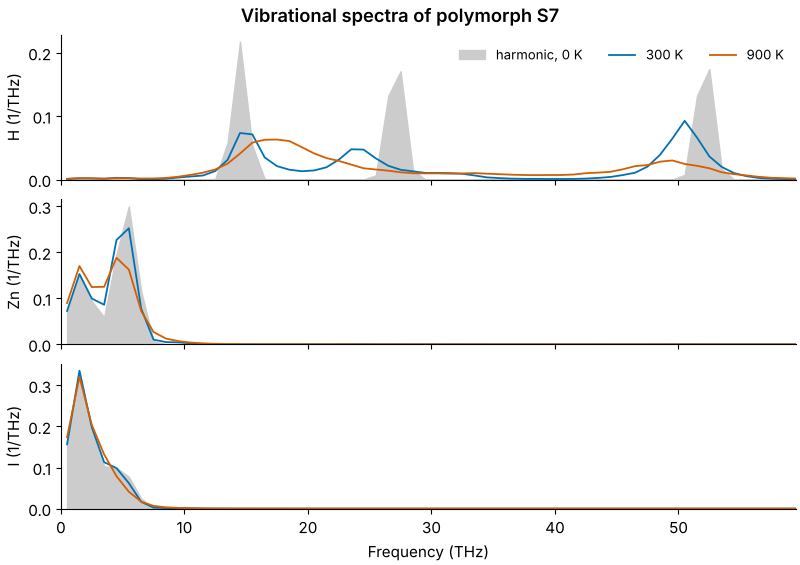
Each element's vibrational spectrum in polymorph S7, from its velocities at 300 and 900 K, over the harmonic spectrum of the same box at 0 K (grey). Each curve has an area of 1.

Each element's mean frequency is the first moment of its spectrum before smoothing, from 0.2 THz to a quarter above the highest harmonic mode. Broad tails count in it, so it can rise while the peaks fall. The table has it in THz, with the error from the scatter between parts of the run, as a root mean square over the temperatures, and its change from the harmonic one.

| Element | Harmonic | 300 K | 450 K | 600 K | 750 K | 900 K |
| --- | --- | --- | --- | --- | --- | --- |
| H | 30.92 | 32.07 ± 0.54 (+3.7%) | 30.01 ± 0.54 (−2.9%) | 28.81 ± 0.54 (−6.8%) | 28.80 ± 0.54 (−6.8%) | 28.34 ± 0.54 (−8.3%) |
| Zn | 4.11 | 4.01 ± 0.02 (−2.6%) | 3.98 ± 0.02 (−3.3%) | 3.90 ± 0.02 (−5.3%) | 3.82 ± 0.02 (−7.1%) | 3.79 ± 0.02 (−7.8%) |
| I | 2.46 | 2.41 ± 0.02 (−2.0%) | 2.45 ± 0.02 (−0.2%) | 2.39 ± 0.02 (−2.9%) | 2.37 ± 0.02 (−3.7%) | 2.35 ± 0.02 (−4.6%) |

## The melt of Zn4HI7

Classical molecular dynamics of the melt in a learned interatomic potential, with diffusion from mean squared displacements and viscosity from the Green–Kubo relation. A melt has no memory of a polymorph, so this holds for the composition. The box holds 216 atoms for 41 ps, so the melt cannot part into two liquids or lose a gas as a real one might, and diffusion in so small a box is somewhat too slow. The nuclei are classical, and the potential has no explicit electrons.

A box of 216 atoms was melted at 1390 K and drawn out into a cube. Copies were run at 1.05, 1.2 and 1.35 times 980 K, from which a slab of polymorph S7 showed signs of melting beside its melt in the runs on the crystal. The melting point may lie well below that. Each settled for 6 ps and was measured for 10 ps at zero pressure, and then ran for 25 ps at its mean volume with a weak thermostat. The time step was 0.8 fs.

A run is left out if it swelled to over 2.5 times the volume of the crystal at rest, as when something boils off, or if its volume drifted steadily by over 6% from the first three tenths of the measured stretch to the last three. So is any run hotter than one that swelled.

| T (K) | Volume over the crystal's | Drift (%) | Kept |
| --- | --- | --- | --- |
| 1030 | 1.35 ± 0.03 | 3.6 | yes |
| 1180 | 1.49 ± 0.02 | -0.1 | yes |
| 1320 | 1.55 ± 0.03 | 3.3 | yes |

At 1030 and 1320 K the volume still changed by over 3%, so the values there are rough.

### Density and heat capacity

The enthalpy is measured from the crystal at rest, whose volume is 33.31 Å³ per atom. Errors are from five blocks, and are doubled, since a melt's blocks are correlated. The density is 1.66054 × 95.905/V, where 95.905 is the mean atomic mass.

| T set (K) | T found (K) | Enthalpy (meV/atom) | V (Å³/atom) | Density (g/cm³) |
| --- | --- | --- | --- | --- |
| 1030 | 1034 | 382.4 ± 11.7 | 44.92 ± 1.00 | 3.546 ± 0.079 |
| 1180 | 1171 | 444.6 ± 10.1 | 49.72 ± 0.57 | 3.203 ± 0.037 |
| 1320 | 1344 | 513.5 ± 11.1 | 51.74 ± 1.05 | 3.078 ± 0.063 |

A melt that is still settling, or boiling, shows a drift. These are successive tenths of each measured stretch, as the enthalpy and V.

| Tenth | 1030 K | 1180 K | 1320 K |
| --- | --- | --- | --- |
| 1 | 378.8, 44.72 | 439.8, 49.33 | 488.5, 49.53 |
| 2 | 384.2, 44.56 | 438.7, 49.30 | 495.5, 50.70 |
| 3 | 392.4, 44.56 | 432.2, 50.11 | 508.1, 51.14 |
| 4 | 398.3, 44.30 | 424.7, 49.97 | 519.1, 51.19 |
| 5 | 396.8, 43.61 | 448.4, 51.14 | 519.6, 53.21 |
| 6 | 394.9, 44.03 | 462.6, 49.88 | 524.4, 53.25 |
| 7 | 377.3, 44.70 | 452.8, 48.93 | 531.5, 51.99 |
| 8 | 362.2, 45.13 | 456.8, 48.83 | 507.1, 51.76 |
| 9 | 363.4, 46.67 | 449.9, 49.21 | 515.4, 52.91 |
| 10 | 375.2, 46.87 | 440.3, 50.52 | 526.0, 51.73 |

A straight line's slope is Σ (T − T̄) y / Σ (T − T̄)², with the temperatures found, and its error is from the points' errors or their scatter, whichever is larger. With y = ln V the expansion is 21.56/48266 = 447 ± 145 × 10⁻⁶/K, and with y the enthalpy the heat capacity is 20368/48266 = 0.4220 meV/K per atom, or 4.90 ± 0.60 k.

### Structure

g(r) is the density of one element's atoms at a distance r from another's, over their mean density. It was gathered in steps of 0.05 Å, and is printed in steps of 0.1 Å from the first that isn't empty.

At 1030 K:

| r (Å) | H–H | H–Zn | H–I | Zn–Zn | Zn–I | I–I |
| --- | --- | --- | --- | --- | --- | --- |
| 1.35 | 0 | 0.45 | 0 | 0 | 0 | 0 |
| 1.45 | 0 | 5.67 | 0 | 0 | 0 | 0 |
| 1.55 | 0 | 16.31 | 0 | 0 | 0 | 0 |
| 1.65 | 0 | 18.74 | 0 | 0 | 0 | 0 |
| 1.75 | 0.25 | 14.05 | 0 | 0 | 0 | 0 |
| 1.85 | 0 | 7.95 | 0 | 0 | 0 | 0 |
| 1.95 | 0.19 | 2.90 | 0 | 0 | 0 | 0 |
| 2.05 | 0.35 | 1.61 | 0 | 0 | 0 | 0 |
| 2.15 | 1.31 | 0.65 | 0 | 0 | 0 | 0 |
| 2.25 | 1.34 | 0.30 | 0 | 0 | 0.14 | 0 |
| 2.35 | 2.48 | 0.19 | 0 | 0.06 | 1.39 | 0 |
| 2.45 | 1.88 | 0.14 | 0 | 0.05 | 4.39 | 0 |
| 2.55 | 3.83 | 0.16 | 0.06 | 0.20 | 6.68 | 0 |
| 2.65 | 5.71 | 0.19 | 0.12 | 0.39 | 6.06 | 0 |
| 2.75 | 8.00 | 0.24 | 0.22 | 0.57 | 4.13 | 0 |
| 2.85 | 5.11 | 0.26 | 0.42 | 0.66 | 2.43 | 0 |
| 2.95 | 5.33 | 0.30 | 0.77 | 0.92 | 1.41 | 0 |
| 3.05 | 2.93 | 0.37 | 1.05 | 1.06 | 0.81 | 0 |
| 3.15 | 2.84 | 0.39 | 1.45 | 1.26 | 0.50 | 0 |
| 3.25 | 1.50 | 0.47 | 2.16 | 1.30 | 0.40 | 0.02 |
| 3.35 | 1.61 | 0.47 | 2.34 | 1.19 | 0.34 | 0.07 |
| 3.45 | 0.57 | 0.59 | 2.80 | 1.12 | 0.28 | 0.20 |
| 3.55 | 0.60 | 0.86 | 2.80 | 1.05 | 0.30 | 0.45 |
| 3.65 | 0.40 | 0.89 | 2.95 | 1.05 | 0.28 | 0.76 |
| 3.75 | 0.38 | 0.83 | 2.66 | 1.08 | 0.35 | 1.12 |
| 3.85 | 0.76 | 1.04 | 2.23 | 1.16 | 0.39 | 1.58 |
| 3.95 | 0.54 | 1.18 | 1.93 | 1.31 | 0.48 | 1.89 |
| 4.05 | 0.32 | 1.04 | 1.37 | 1.21 | 0.55 | 2.24 |
| 4.15 | 0.53 | 1.25 | 1.08 | 1.18 | 0.57 | 2.39 |
| 4.25 | 0.38 | 1.25 | 0.98 | 1.14 | 0.64 | 2.43 |
| 4.35 | 0.68 | 1.22 | 0.64 | 1.16 | 0.71 | 2.40 |
| 4.45 | 0.46 | 1.09 | 0.57 | 1.12 | 0.81 | 2.22 |
| 4.55 | 0.44 | 1.11 | 0.49 | 0.93 | 0.79 | 2.00 |
| 4.65 | 0.66 | 1.05 | 0.60 | 0.87 | 0.90 | 1.68 |
| 4.75 | 0.74 | 0.93 | 0.49 | 0.77 | 0.96 | 1.55 |
| 4.85 | 0.61 | 1.05 | 0.51 | 0.60 | 0.98 | 1.25 |
| 4.95 | 0.80 | 0.99 | 0.55 | 0.67 | 1.01 | 1.08 |
| 5.05 | 0.50 | 0.96 | 0.56 | 0.57 | 0.99 | 0.83 |
| 5.15 | 1.08 | 0.97 | 0.56 | 0.64 | 1.02 | 0.76 |
| 5.25 | 0.79 | 0.86 | 0.63 | 0.64 | 1.05 | 0.72 |
| 5.35 | 0.82 | 0.94 | 0.63 | 0.65 | 1.03 | 0.65 |
| 5.45 | 0.94 | 0.86 | 0.75 | 0.70 | 1.00 | 0.60 |
| 5.55 | 1.25 | 0.86 | 0.77 | 0.71 | 1.06 | 0.59 |
| 5.65 | 0.83 | 0.97 | 0.88 | 0.71 | 1.04 | 0.60 |
| 5.75 | 1.05 | 0.85 | 0.85 | 0.70 | 1.08 | 0.62 |
| 5.85 | 1.02 | 0.89 | 0.93 | 0.76 | 1.09 | 0.59 |
| 5.95 | 0.92 | 0.87 | 0.91 | 0.81 | 1.12 | 0.64 |

At 1180 K:

| r (Å) | H–H | H–Zn | H–I | Zn–Zn | Zn–I | I–I |
| --- | --- | --- | --- | --- | --- | --- |
| 1.25 | 0 | 0.06 | 0 | 0 | 0 | 0 |
| 1.35 | 0 | 1.29 | 0 | 0 | 0 | 0 |
| 1.45 | 0 | 7.73 | 0 | 0 | 0 | 0 |
| 1.55 | 0 | 17.37 | 0 | 0 | 0 | 0 |
| 1.65 | 0 | 19.49 | 0 | 0 | 0 | 0 |
| 1.75 | 0 | 12.09 | 0 | 0 | 0 | 0 |
| 1.85 | 0.24 | 6.77 | 0 | 0 | 0 | 0 |
| 1.95 | 0 | 3.87 | 0 | 0 | 0 | 0 |
| 2.05 | 0.40 | 1.46 | 0 | 0 | 0 | 0 |
| 2.15 | 1.46 | 0.68 | 0 | 0.01 | 0.01 | 0 |
| 2.25 | 1.66 | 0.71 | 0.01 | 0.02 | 0.26 | 0 |
| 2.35 | 2.26 | 0.36 | 0.01 | 0 | 2.09 | 0 |
| 2.45 | 2.64 | 0.35 | 0.06 | 0.10 | 5.28 | 0 |
| 2.55 | 2.44 | 0.16 | 0.09 | 0.35 | 6.66 | 0 |
| 2.65 | 3.93 | 0.18 | 0.14 | 0.48 | 5.74 | 0 |
| 2.75 | 5.11 | 0.33 | 0.32 | 0.51 | 3.88 | 0 |
| 2.85 | 5.25 | 0.35 | 0.47 | 0.69 | 2.48 | 0 |
| 2.95 | 4.54 | 0.36 | 0.88 | 1.06 | 1.44 | 0 |
| 3.05 | 3.51 | 0.39 | 1.17 | 1.03 | 0.94 | 0 |
| 3.15 | 2.71 | 0.49 | 1.55 | 1.11 | 0.66 | 0.01 |
| 3.25 | 1.10 | 0.47 | 2.06 | 1.10 | 0.58 | 0.05 |
| 3.35 | 1.13 | 0.57 | 2.29 | 1.15 | 0.41 | 0.10 |
| 3.45 | 0.99 | 0.67 | 2.61 | 1.12 | 0.38 | 0.21 |
| 3.55 | 0.33 | 0.85 | 2.81 | 1.10 | 0.35 | 0.40 |
| 3.65 | 0.63 | 0.71 | 2.77 | 1.01 | 0.42 | 0.79 |
| 3.75 | 0.36 | 0.77 | 2.61 | 1.18 | 0.41 | 1.18 |
| 3.85 | 0.28 | 0.99 | 2.43 | 1.19 | 0.44 | 1.50 |
| 3.95 | 0.27 | 0.97 | 2.02 | 1.23 | 0.49 | 1.87 |
| 4.05 | 0.36 | 0.98 | 1.62 | 1.11 | 0.56 | 2.09 |
| 4.15 | 0.68 | 1.06 | 1.12 | 1.07 | 0.63 | 2.21 |
| 4.25 | 0.33 | 1.07 | 0.97 | 1.19 | 0.66 | 2.20 |
| 4.35 | 0.44 | 1.08 | 0.81 | 1.07 | 0.70 | 2.27 |
| 4.45 | 0.76 | 1.05 | 0.69 | 1.03 | 0.74 | 2.14 |
| 4.55 | 0.56 | 1.11 | 0.63 | 0.92 | 0.78 | 1.93 |
| 4.65 | 0.81 | 0.97 | 0.60 | 0.96 | 0.82 | 1.79 |
| 4.75 | 0.89 | 1.10 | 0.53 | 0.82 | 0.95 | 1.61 |
| 4.85 | 0.68 | 1.05 | 0.56 | 0.83 | 0.92 | 1.36 |
| 4.95 | 0.99 | 1.16 | 0.65 | 0.77 | 0.92 | 1.14 |
| 5.05 | 0.95 | 1.10 | 0.59 | 0.70 | 0.93 | 0.97 |
| 5.15 | 0.67 | 1.03 | 0.55 | 0.72 | 0.98 | 0.88 |
| 5.25 | 1.09 | 1.18 | 0.71 | 0.74 | 1.00 | 0.78 |
| 5.35 | 0.82 | 1.01 | 0.72 | 0.62 | 1.01 | 0.73 |
| 5.45 | 0.79 | 1.02 | 0.74 | 0.66 | 1.01 | 0.66 |
| 5.55 | 0.76 | 1.00 | 0.78 | 0.70 | 1.05 | 0.67 |
| 5.65 | 0.97 | 0.96 | 0.74 | 0.77 | 1.07 | 0.64 |
| 5.75 | 0.84 | 0.93 | 0.88 | 0.72 | 1.11 | 0.66 |
| 5.85 | 0.98 | 0.86 | 0.89 | 0.76 | 1.14 | 0.65 |
| 5.95 | 0.81 | 0.92 | 0.92 | 0.86 | 1.12 | 0.67 |

At 1320 K:

| r (Å) | H–H | H–Zn | H–I | Zn–Zn | Zn–I | I–I |
| --- | --- | --- | --- | --- | --- | --- |
| 1.25 | 0 | 0.07 | 0 | 0 | 0 | 0 |
| 1.35 | 0 | 1.28 | 0 | 0 | 0 | 0 |
| 1.45 | 0 | 10.85 | 0 | 0 | 0 | 0 |
| 1.55 | 0 | 18.75 | 0 | 0 | 0 | 0 |
| 1.65 | 0 | 15.42 | 0 | 0 | 0 | 0 |
| 1.75 | 0 | 9.13 | 0 | 0 | 0 | 0 |
| 1.85 | 0 | 4.80 | 0 | 0 | 0 | 0 |
| 1.95 | 0.45 | 2.25 | 0 | 0 | 0 | 0 |
| 2.05 | 0.20 | 1.78 | 0 | 0 | 0 | 0 |
| 2.15 | 0.57 | 0.85 | 0 | 0 | 0.04 | 0 |
| 2.25 | 0.17 | 0.50 | 0.01 | 0 | 0.49 | 0 |
| 2.35 | 1.56 | 0.37 | 0.02 | 0.05 | 2.59 | 0 |
| 2.45 | 2.03 | 0.31 | 0.02 | 0.13 | 5.56 | 0 |
| 2.55 | 2.00 | 0.39 | 0.09 | 0.25 | 6.57 | 0 |
| 2.65 | 2.11 | 0.39 | 0.15 | 0.32 | 5.18 | 0 |
| 2.75 | 1.16 | 0.33 | 0.31 | 0.48 | 3.58 | 0 |
| 2.85 | 2.79 | 0.45 | 0.56 | 0.63 | 2.33 | 0 |
| 2.95 | 2.31 | 0.31 | 0.88 | 0.75 | 1.57 | 0 |
| 3.05 | 3.28 | 0.29 | 1.16 | 0.88 | 0.99 | 0.01 |
| 3.15 | 1.94 | 0.34 | 1.44 | 0.94 | 0.73 | 0.01 |
| 3.25 | 2.23 | 0.41 | 1.52 | 1.02 | 0.58 | 0.04 |
| 3.35 | 1.32 | 0.50 | 1.95 | 1.13 | 0.47 | 0.13 |
| 3.45 | 1.10 | 0.52 | 2.09 | 1.08 | 0.51 | 0.31 |
| 3.55 | 0.89 | 0.59 | 2.42 | 1.03 | 0.42 | 0.48 |
| 3.65 | 0.79 | 0.65 | 2.40 | 1.05 | 0.43 | 0.82 |
| 3.75 | 0.93 | 0.75 | 2.49 | 1.18 | 0.49 | 1.15 |
| 3.85 | 0.82 | 0.82 | 2.35 | 1.01 | 0.50 | 1.47 |
| 3.95 | 0.84 | 0.78 | 1.98 | 1.00 | 0.53 | 1.68 |
| 4.05 | 0.48 | 0.88 | 1.58 | 1.12 | 0.54 | 2.04 |
| 4.15 | 0.60 | 0.96 | 1.38 | 1.07 | 0.60 | 2.08 |
| 4.25 | 0.73 | 0.96 | 1.04 | 1.06 | 0.62 | 2.21 |
| 4.35 | 0.28 | 0.99 | 1.03 | 1.08 | 0.70 | 2.09 |
| 4.45 | 0.35 | 1.12 | 0.80 | 0.96 | 0.75 | 2.08 |
| 4.55 | 0.59 | 1.05 | 0.77 | 1.03 | 0.75 | 1.89 |
| 4.65 | 0.93 | 1.18 | 0.68 | 0.91 | 0.80 | 1.75 |
| 4.75 | 0.42 | 1.15 | 0.65 | 0.90 | 0.86 | 1.63 |
| 4.85 | 0.70 | 1.11 | 0.80 | 0.81 | 0.85 | 1.41 |
| 4.95 | 0.85 | 1.15 | 0.66 | 0.75 | 0.94 | 1.17 |
| 5.05 | 0.58 | 1.00 | 0.64 | 0.84 | 0.93 | 1.05 |
| 5.15 | 0.72 | 1.13 | 0.65 | 0.80 | 0.96 | 0.94 |
| 5.25 | 1.14 | 1.05 | 0.68 | 0.72 | 1.00 | 0.86 |
| 5.35 | 1.13 | 1.11 | 0.76 | 0.76 | 1.03 | 0.79 |
| 5.45 | 0.73 | 0.98 | 0.71 | 0.70 | 1.04 | 0.75 |
| 5.55 | 0.99 | 0.96 | 0.74 | 0.78 | 1.05 | 0.71 |
| 5.65 | 0.90 | 1.05 | 0.78 | 0.79 | 1.12 | 0.67 |
| 5.75 | 0.76 | 1.10 | 0.81 | 0.82 | 1.08 | 0.68 |
| 5.85 | 1.02 | 0.95 | 0.94 | 0.76 | 1.13 | 0.66 |
| 5.95 | 0.84 | 0.99 | 0.84 | 0.82 | 1.14 | 0.67 |

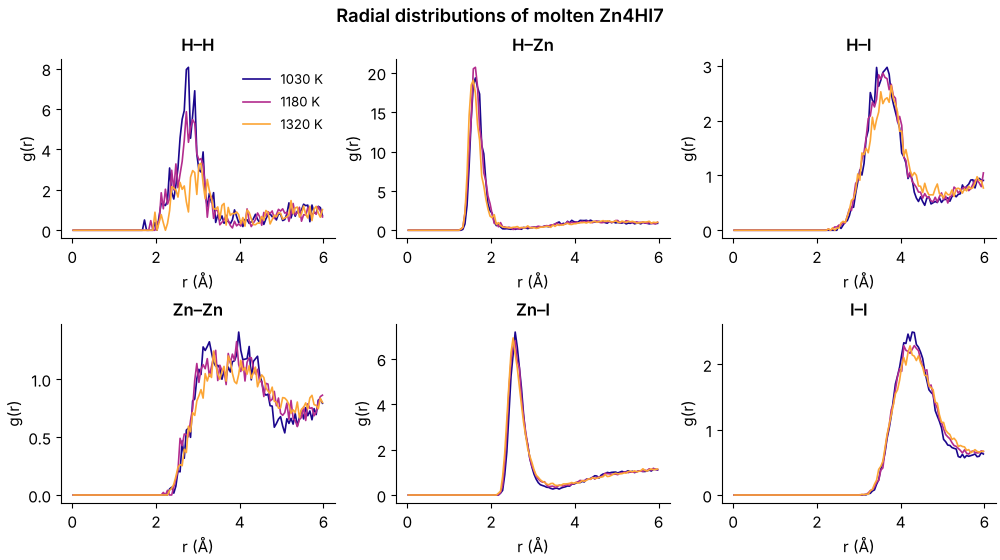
The radial distribution of each pair of elements in molten Zn4HI7, at 1030, 1180 and 1320 K.

The number of neighbours is the integral of 4πr²ρ g(r) out to the minimum after the first peak, on the finer steps. A peak under 0.8 doesn't count, and a pair is left out unless g(r), smoothed, then falls to under 1 and under 0.6 of the peak within the range gathered.

| T (K) | Pair | Peak (Å) | Height | Minimum (Å) | Of the second round the first | Of the first round the second |
| --- | --- | --- | --- | --- | --- | --- |
| 1030 | H–H | 2.78 | 8.1 | 4.10 | 0.92 | 0.92 |
| 1180 | H–H | 2.73 | 5.9 | 3.85 | 0.68 | 0.68 |
| 1320 | H–H | 3.08 | 3.3 | 4.40 | 0.62 | 0.62 |
| 1030 | H–Zn | 1.62 | 19.3 | 2.50 | 1.84 | 0.46 |
| 1180 | H–Zn | 1.62 | 20.7 | 2.60 | 1.74 | 0.43 |
| 1320 | H–Zn | 1.58 | 19.1 | 2.45 | 1.47 | 0.37 |
| 1030 | H–I | 3.68 | 3.0 | 4.80 | 6.71 | 0.96 |
| 1180 | H–I | 3.58 | 2.9 | 4.80 | 6.31 | 0.90 |
| 1320 | H–I | 3.78 | 2.6 | 5.05 | 6.50 | 0.93 |
| 1030 | Zn–Zn | 3.28 | 1.3 | 5.10 | 3.45 | 3.45 |
| 1180 | Zn–Zn | 3.43 | 1.2 | 5.40 | 3.66 | 3.66 |
| 1030 | Zn–I | 2.58 | 7.2 | 3.55 | 3.42 | 1.95 |
| 1180 | Zn–I | 2.58 | 6.8 | 3.55 | 3.29 | 1.88 |
| 1320 | Zn–I | 2.53 | 6.9 | 3.65 | 3.27 | 1.87 |
| 1030 | I–I | 4.28 | 2.5 | 5.55 | 9.36 | 9.36 |
| 1180 | I–I | 4.33 | 2.3 | 5.65 | 8.85 | 8.85 |

### Diffusion

The mean squared displacement of H, in Å²:

| Time (ps) | 1030 K | 1180 K | 1320 K |
| --- | --- | --- | --- |
| 0.1 | 0.62 | 0.75 | 1.04 |
| 0.2 | 0.97 | 1.32 | 2.07 |
| 0.3 | 1.36 | 1.95 | 3.21 |
| 0.5 | 2.00 | 3.17 | 5.49 |
| 0.7 | 2.56 | 4.24 | 7.55 |
| 1.1 | 3.57 | 6.15 | 11.24 |
| 1.7 | 4.88 | 8.64 | 17.10 |
| 2.5 | 6.34 | 11.97 | 24.66 |
| 3.8 | 8.81 | 16.99 | 36.50 |
| 5.0 | 10.66 | 20.96 | 47.42 |
| 6.2 | 12.67 | 25.27 | 57.84 |
| 7.5 | 14.65 | 29.55 | 71.28 |
| 8.8 | 16.14 | 33.01 | 80.87 |
| 10.0 | 16.11 | 35.75 | 95.04 |

The mean squared displacement of Zn, in Å²:

| Time (ps) | 1030 K | 1180 K | 1320 K |
| --- | --- | --- | --- |
| 0.1 | 0.25 | 0.30 | 0.35 |
| 0.2 | 0.59 | 0.74 | 0.93 |
| 0.3 | 0.92 | 1.20 | 1.54 |
| 0.5 | 1.37 | 1.92 | 2.60 |
| 0.7 | 1.79 | 2.65 | 3.69 |
| 1.1 | 2.63 | 4.15 | 6.03 |
| 1.7 | 3.69 | 6.33 | 9.64 |
| 2.5 | 4.89 | 9.10 | 14.41 |
| 3.8 | 6.66 | 13.46 | 21.62 |
| 5.0 | 8.43 | 17.25 | 28.21 |
| 6.2 | 10.19 | 21.33 | 34.57 |
| 7.5 | 11.99 | 25.96 | 41.99 |
| 8.8 | 13.47 | 30.43 | 48.68 |
| 10.0 | 14.68 | 34.73 | 56.88 |

The mean squared displacement of I, in Å²:

| Time (ps) | 1030 K | 1180 K | 1320 K |
| --- | --- | --- | --- |
| 0.1 | 0.17 | 0.20 | 0.23 |
| 0.2 | 0.49 | 0.60 | 0.69 |
| 0.3 | 0.82 | 1.05 | 1.24 |
| 0.5 | 1.37 | 1.92 | 2.34 |
| 0.7 | 1.84 | 2.75 | 3.48 |
| 1.1 | 2.68 | 4.38 | 5.83 |
| 1.7 | 3.70 | 6.66 | 9.30 |
| 2.5 | 4.85 | 9.53 | 13.84 |
| 3.8 | 6.47 | 13.97 | 20.83 |
| 5.0 | 8.08 | 17.98 | 27.18 |
| 6.2 | 9.70 | 22.06 | 33.42 |
| 7.5 | 11.38 | 26.79 | 40.38 |
| 8.8 | 12.94 | 31.39 | 47.66 |
| 10.0 | 14.49 | 36.12 | 54.84 |

D is a sixth of the slope between a tenth and four tenths of the run, with an error from resampling the atoms. The table has it in 10⁻⁵ cm²/s, which is a tenth of an Å²/ps.

| Element | 1030 K | 1180 K | 1320 K |
| --- | --- | --- | --- |
| H | 2.28 ± 0.34 | 5.33 ± 0.63 | 15.41 ± 2.43 |
| Zn | 2.22 ± 0.31 | 5.69 ± 0.47 | 9.30 ± 0.95 |
| I | 2.15 ± 0.16 | 5.88 ± 0.35 | 9.04 ± 0.61 |

### Viscosity

The viscosity is V/kT times the integral of a shear stress's correlation with itself. Five independent shear stresses were followed, each in two halves of the run, and the error is the standard error of those ten. The table has the integral in mPa s against its upper limit.

| Limit (ps) | 1030 K | 1180 K | 1320 K |
| --- | --- | --- | --- |
| 0.2 | 0.73 ± 0.05 | 0.71 ± 0.04 | 0.52 ± 0.05 |
| 0.4 | 0.77 ± 0.07 | 0.74 ± 0.08 | 0.52 ± 0.05 |
| 0.6 | 0.78 ± 0.10 | 0.75 ± 0.12 | 0.56 ± 0.07 |
| 0.8 | 0.81 ± 0.11 | 0.71 ± 0.15 | 0.61 ± 0.09 |
| 1.0 | 0.88 ± 0.13 | 0.74 ± 0.17 | 0.63 ± 0.12 |
| 1.2 | 0.93 ± 0.16 | 0.86 ± 0.20 | 0.72 ± 0.14 |
| 1.4 | 0.98 ± 0.19 | 0.92 ± 0.24 | 0.79 ± 0.15 |
| 1.6 | 1.04 ± 0.21 | 0.96 ± 0.27 | 0.81 ± 0.15 |
| 1.8 | 1.10 ± 0.21 | 0.99 ± 0.31 | 0.83 ± 0.15 |
| 2.0 | 1.16 ± 0.23 | 0.92 ± 0.35 | 0.92 ± 0.16 |
| 2.2 | 1.14 ± 0.27 | 0.87 ± 0.38 | 0.98 ± 0.16 |
| 2.4 | 1.21 ± 0.30 | 0.92 ± 0.40 | 0.95 ± 0.18 |
| 2.6 | 1.30 ± 0.32 | 1.00 ± 0.41 | 0.94 ± 0.18 |
| 2.8 | 1.36 ± 0.34 | 1.09 ± 0.44 | 0.95 ± 0.19 |
| 3.0 | 1.39 ± 0.38 | 1.18 ± 0.50 | 0.94 ± 0.22 |
| 3.2 | 1.47 ± 0.43 | 1.17 ± 0.54 | 0.97 ± 0.25 |
| 3.4 | 1.58 ± 0.46 | 1.19 ± 0.55 | 0.96 ± 0.27 |
| 3.6 | 1.63 ± 0.47 | 1.24 ± 0.55 | 1.01 ± 0.28 |
| 3.8 | 1.61 ± 0.49 | 1.20 ± 0.58 | 1.05 ± 0.29 |
| 4.0 | 1.61 ± 0.50 | 1.26 ± 0.60 | 1.12 ± 0.31 |

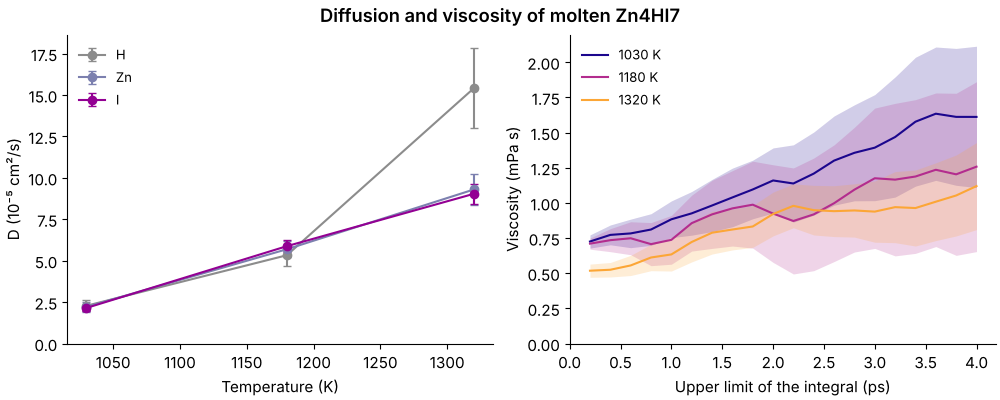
Each element's diffusion coefficient in molten Zn4HI7 against temperature (left), and the Green–Kubo integral of its shear stress with its standard error (right). Its noise grows with the limit, so a viscosity is read from the first stretch that rises by under 15%, if there is one, and leaves out any later drift.

Noise grows with the limit, so the value taken is the mean over the first stretch, from 0.6, 1, 1.4 or 2 ps to twice that, in which the integral rises by under 15%. Half that stretch's change is added to its error in quadrature. Failing such a stretch the last is used, and gives only a lower limit if the rise is larger than the error. At 1030 K it is 1.41 ± 0.44 mPa s, from 2 to 4 ps. At 1180 K it is 0.76 ± 0.17 mPa s, from 0.6 to 1.2 ps. At 1320 K it is 0.98 ± 0.25 mPa s, from 2 to 4 ps.

## Ion migration in Zn4HI7, polymorph S7

Barriers to a vacancy's hops by the climbing-image nudged elastic band, in a learned interatomic potential that is given the cell's charge. It asks whether any ion moves easily enough to conduct. Only single vacancies are followed. Interstitials, the cost of making a vacancy, its trapping by dopants, grain boundaries and electronic conduction are left out, and the nuclei are classical. No run with vacancies was made. No barrier was checked in DFT.

### The cell

The hops below are between the numbered atoms of the cell as the potential relaxed it.

Relaxed again in the learned potential, the cell has 24 atoms, with a = 5.187, b = 7.404 and c = 22.444 Å, α = 83.5°, β = 96.6° and γ = 110.5°. Its volume is 33.311 Å³ per atom, 1.4% less than in r²SCAN+rVV10. This is the smallest cell with its shortest edges, and all directions below refer to it.

| Atom | Element | x | y | z |
| --- | --- | --- | --- | --- |
| 1 | H | 0.8685 | 0.0577 | 0.3841 |
| 2 | H | 0.4268 | 0.9423 | 0.6159 |
| 3 | Zn | 0.5974 | 0.9785 | 0.3344 |
| 4 | Zn | 0.1369 | 0.3949 | 0.0637 |
| 5 | Zn | 0.6599 | 0.0498 | 0.5666 |
| 6 | Zn | 0.7306 | 0.8286 | 0.7954 |
| 7 | Zn | 0.1065 | 0.1714 | 0.2046 |
| 8 | Zn | 0.0435 | 0.9502 | 0.4334 |
| 9 | Zn | 0.6782 | 0.6051 | 0.9363 |
| 10 | Zn | 0.2845 | 0.0215 | 0.6656 |
| 11 | I | 0.7869 | 0.2884 | 0.9702 |
| 12 | I | 0.1048 | 0.3003 | 0.6173 |
| 13 | I | 0.7058 | 0.8596 | 0.2382 |
| 14 | I | 0.9819 | 0.4798 | 0.1614 |
| 15 | I | 0.7809 | 0.7686 | 0.5274 |
| 16 | I | 0.4634 | 0.2870 | 0.2969 |
| 17 | I | 0.1872 | 0.6997 | 0.3827 |
| 18 | I | 0.2602 | 0.0869 | 0.1067 |
| 19 | I | 0.4849 | 0.2314 | 0.4726 |
| 20 | I | 0.3407 | 0.5202 | 0.8386 |
| 21 | I | 0.6080 | 0.1404 | 0.7618 |
| 22 | I | 0.0666 | 0.9131 | 0.8933 |
| 23 | I | 0.8795 | 0.7130 | 0.7031 |
| 24 | I | 0.5283 | 0.7116 | 0.0298 |

### Hops of an H vacancy

Taking out one H ion leaves a cell of charge +1, by the nominal charges, and that was given to the potential. The box was 3×2×1 cells, with 144 sites and a width of 13.8 Å. All energies are differences at one charge. In C2 the cell's 2 H sites are of 1 kind, with 2 distinct hops of up to 6.5 Å. All were calculated. A longer hop, or a way through another element's sites, can be easier, so the barriers below are upper bounds in that respect.

For each hop both ends were relaxed, and a band of seven images between them was relaxed with its highest image climbing to the saddle, until no nudged force was over 0.03 eV/Å. Each band follows, with the moving ion's fractional coordinates. Energies are measured from the lowest point of all the bands, which is the vacancy's lowest form and can lie between two sites. A band can settle on a ridge or fail to converge, so those that failed, and those within 0.25 eV of the highest crossing, were tried twice more from other starts. The lowest is kept.

Hop 1 takes the ion from the site of atom 1 in cell [−1 0 0] to that of atom 1. At the highest image its neighbours are Zn at 1.55, Zn at 1.85, I at 2.97, I at 2.99, I at 3.34, I at 3.78 Å. The tries that converged had saddles at 1.910, 1.919 and 1.923 eV.

| Path (Å) | x | y | z | Energy (eV) |
| --- | --- | --- | --- | --- |
| 0.00 | -0.115 | 0.049 | 0.385 | 0.002 |
| 1.20 | -0.059 | 0.001 | 0.373 | 0.410 |
| 2.40 | 0.076 | -0.001 | 0.370 | 1.259 |
| 3.61 | 0.200 | -0.021 | 0.369 | 1.695 |
| 4.81 | 0.374 | -0.041 | 0.375 | 1.910 |
| 5.90 | 0.543 | -0.032 | 0.386 | 1.702 |
| 6.99 | 0.690 | -0.015 | 0.393 | 1.042 |
| 8.06 | 0.800 | 0.025 | 0.390 | 0.091 |
| 9.12 | 0.854 | 0.052 | 0.384 | 0.002 |

Hop 2 takes the ion from the site of atom 2 in cell [0 −1 0] to that of atom 1. At the highest image its neighbours are Zn at 1.52, I at 2.76, I at 3.29, Zn at 3.42, I at 3.43, Zn at 3.54 Å. The tries that converged had saddles at 1.663, 1.664 and 1.664 eV.

| Path (Å) | x | y | z | Energy (eV) |
| --- | --- | --- | --- | --- |
| 0.00 | 0.433 | -0.059 | 0.615 | 0.002 |
| 1.32 | 0.422 | -0.077 | 0.603 | 0.626 |
| 2.63 | 0.451 | -0.120 | 0.576 | 1.050 |
| 3.94 | 0.561 | -0.104 | 0.541 | 1.463 |
| 5.24 | 0.717 | -0.049 | 0.505 | 1.663 |
| 6.70 | 0.834 | -0.002 | 0.472 | 1.443 |
| 8.15 | 0.912 | 0.076 | 0.442 | 0.723 |
| 9.60 | 0.859 | 0.057 | 0.407 | 0.738 |
| 11.06 | 0.863 | 0.045 | 0.381 | 0.000 |

A hop's forward barrier is its saddle less its start, and its backward one the saddle less its end. The last column is the furthest that any other atom ends from where it began, which is large when the hop rearranges its surroundings.

| Hop | Length (Å) | Start (eV) | Saddle (eV) | End (eV) | Forward (eV) | Back (eV) | Steps | Others move (Å) |
| --- | --- | --- | --- | --- | --- | --- | --- | --- |
| 1 | 5.19 | 0.002 | 1.910 | 0.002 | 1.908 | 1.908 | 79 | 1.62 |
| 2 | 5.78 | 0.002 | 1.663 | 0.000 | 1.661 | 1.663 | 83 | 1.58 |

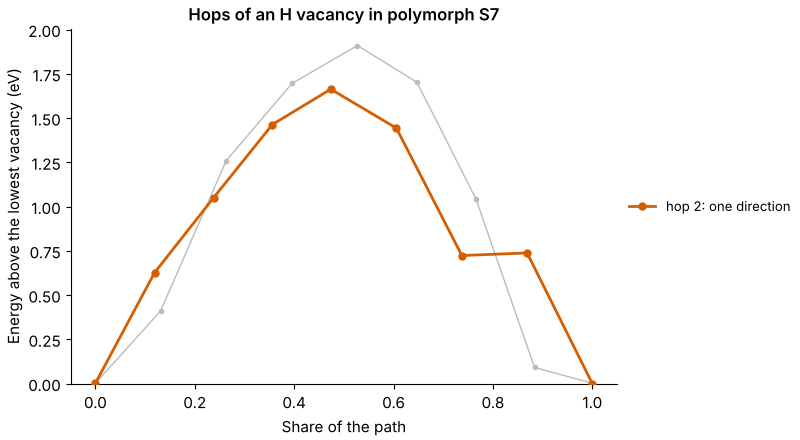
The energy along 2 hops of an H vacancy in polymorph S7, with a point for each image of the band. The coloured ones are those that first open a way across the crystal.

The ends also give a vacancy's energy on each kind of site. Where the lowest and highest differ, the vacancy can relax in more than one way.

| Atoms | Lowest end (eV) | Highest end (eV) |
| --- | --- | --- |
| 1 and 2 | 0.000 | 0.002 |

An easy hop may only rattle a vacancy between two sites. So the hops and their copies under the symmetry were added in order of their saddles, until they joined a site to its own image in another cell. That saddle, measured from the lowest vacancy, is the barrier to crossing the crystal.

| Crosses | Barrier (eV) | Set by hop |
| --- | --- | --- |
| along [1 0 0] | 1.663 | 2 |

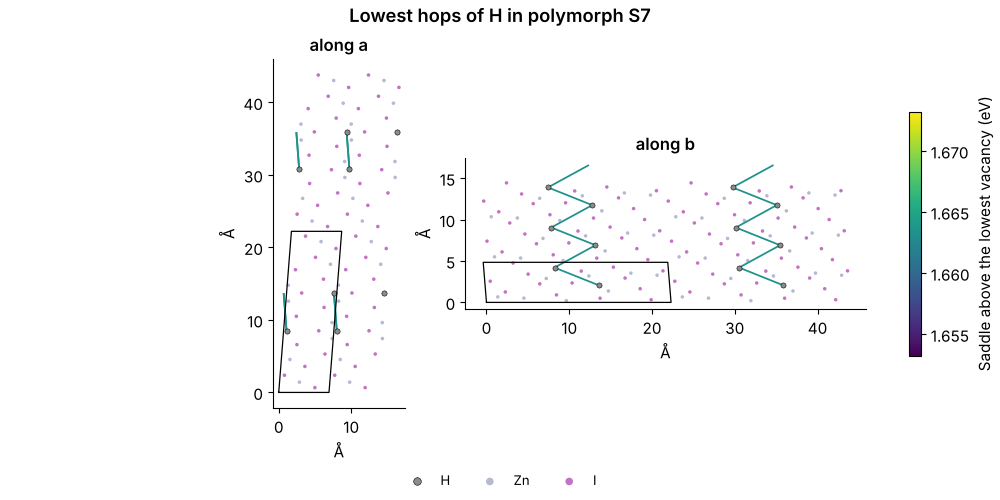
The H sites of polymorph S7 (outlined) and the hops between them whose saddles lie at most 1.66 eV above the lowest vacancy, drawn as straight lines and coloured by that height. They cross the crystal along [1 0 0]. The black outline is the smallest cell (a, b, c = 5.19, 7.40, 22.44 Å; α, β, γ = 83°, 97°, 111°), whose axes needn't be the conventional cell's. Hops that overlap in projection may lie at different depths.

A vacancy's strain and charge reach its images, so the limiting hop was found again in 4×3×1 cells (288 sites, 19.4 Å wide). The largest of the changes in a hop's forward barrier, its backward barrier and its saddle's height above the band's lowest point is taken as the error, or 0.01 eV if it's less.

| Hop | The band's energies in the larger box (eV) | Forward and back there (eV) | In the first box (eV) |
| --- | --- | --- | --- |
| 2 | 0.000, 0.610, 1.177, 1.442, 1.560, 1.452, 0.732, 0.762, 0.001 | 1.560, 1.558 | 1.661, 1.663 |

An H vacancy crosses the crystal along [1 0 0] over 1.66 ± 0.10 eV. The error is the change in the limiting hop's own barrier in a larger box,
  though a way in more directions may need an earlier row's hop too, and share its error. It leaves out any change in that hop's height above the lowest vacancy, and the potential's own error. No chain of the hops tried crosses it in another direction.

With no vacancies put in, no diffusion of H through the framework was resolved in 20 ps at up to 900 K.

No run with vacancies was made.
